# Simulated properties of Eu3Nb4CrO16, polymorph S4

The nominal charges in Eu3Nb4CrO16 are Eu +3, Nb +5, Cr +3 and O -2. A structure search gave the polymorphs and their orderings their names. “The learned potential” is the interatomic potential of that search. Our DFT code, like VASP, is a plane-wave DFT code. r²SCAN+EpsX is a hybrid whose share of exact exchange is set by the crystal's calculated ε∞. These logs supplement a report on the compound, whose other calculations supply the inputs that aren't derived here.

S4, an ordered state, as partly relaxed in r²SCAN+rVV10 with no U, in fractional coordinates:
Cc; a 40.319, b 5.511, c 5.302, α 90.0, β 91.2, γ 90.0
Eu 4a 0.228 0.758 0.215
Eu 4a 0.101 0.253 0.592
Eu 4a 0.355 0.240 0.835
Nb 4a 0.164 0.702 0.655
Nb 4a 0.292 0.700 0.774
Nb 4a 0.419 0.684 0.917
Nb 4a 0.036 0.820 0.662
Cr 4a 0.475 0.858 0.401
O 4a 0.322 0.558 0.034
O 4a 0.262 0.442 0.014
O 4a 0.134 0.559 0.393
O 4a 0.193 0.441 0.417
O 4a 0.261 0.082 0.398
O 4a 0.323 0.919 0.651
O 4a 0.195 0.081 0.033
O 4a 0.133 0.918 0.775
O 4a 0.067 0.589 0.755
O 4a 0.009 0.882 0.968
O 4a 0.391 0.562 0.633
O 4a 0.444 0.364 0.743
O 4a 0.000 0.606 0.585
O 4a 0.064 0.939 0.380
O 4a 0.451 0.130 0.228
O 4a 0.389 0.913 0.002
Eu has 8 O at 2.32–2.52 Å; Nb has 6 O at 1.83–2.27 Å; Cr has 6 O at 1.93–2.01 Å.
By those neighbours, the Eu polyhedra share edges with one another and form sheets; the Nb polyhedra share edges with one another and form chains; the Cr polyhedra share edges with one another and form chains. All the bonds between cations and anions together form a three-dimensional network.

A calculation below may use another cell or other axes, or relax the structure again.

## Magnetism of Eu3Nb4CrO16, polymorph S4

These runs look for the magnetic ground state. They fix a Hubbard U, try several fillings of the open shells, and go on to compare spin orders where there are any to compare.

Starting structure, polymorph S4, from a relaxation in r²SCAN+rVV10 that didn't meet its tolerances
atoms  volume (Å³ an atom)
48     12.269

Our DFT code, linear response in r²SCAN+U, polymorph S4, in a first state, with U in = Cr 4.0 eV, Eu 4.0 eV, cell repeated 2×1×1
Crystal: 96 atoms, lattice volume = 1177.805 Å³
Cr (atom 32 and its equivalents): n₀ = 4.1673, χ₀ = -0.2034 eV⁻¹, χ = -0.1178 eV⁻¹, U = 3.574 eV
Cr (atom 33 and its equivalents): n₀ = 4.1673, χ₀ = -0.2034 eV⁻¹, χ = -0.1178 eV⁻¹, U = 3.574 eV
Eu (atom 42 and its equivalents): n₀ = 6.0904, χ₀ = -0.0484 eV⁻¹, χ = -0.0429 eV⁻¹, U = 2.623 eV
Eu (atom 43 and its equivalents): n₀ = 6.0912, χ₀ = -0.0535 eV⁻¹, χ = -0.0464 eV⁻¹, U = 2.879 eV
Eu (atom 44 and its equivalents): n₀ = 6.0904, χ₀ = -0.0484 eV⁻¹, χ = -0.0429 eV⁻¹, U = 2.622 eV
Eu (atom 45 and its equivalents): n₀ = 6.0912, χ₀ = -0.0535 eV⁻¹, χ = -0.0464 eV⁻¹, U = 2.878 eV
Eu (atom 46 and its equivalents): n₀ = 6.0900, χ₀ = -0.0504 eV⁻¹, χ = -0.0443 eV⁻¹, U = 2.731 eV
Eu (atom 47 and its equivalents): n₀ = 6.0900, χ₀ = -0.0504 eV⁻¹, χ = -0.0443 eV⁻¹, U = 2.731 eV

Our DFT code, linear response in r²SCAN+U, polymorph S4, in the lowest state of an earlier search, with U in = Cr 3.57 eV, Eu 2.74 eV, cell repeated 2×1×1
Crystal: 96 atoms, lattice volume = 1177.805 Å³
Cr (atom 32 and its equivalents): n₀ = 4.1796, χ₀ = -0.2108 eV⁻¹, χ = -0.1192 eV⁻¹, U = 3.647 eV
Cr (atom 33 and its equivalents): n₀ = 4.1796, χ₀ = -0.2108 eV⁻¹, χ = -0.1192 eV⁻¹, U = 3.646 eV
Eu (atom 42 and its equivalents): n₀ = 6.1150, χ₀ = -0.0696 eV⁻¹, χ = -0.0562 eV⁻¹, U = 3.433 eV
Eu (atom 43 and its equivalents): n₀ = 6.1196, χ₀ = -0.0858 eV⁻¹, χ = -0.0644 eV⁻¹, U = 3.867 eV
Eu (atom 44 and its equivalents): n₀ = 6.1150, χ₀ = -0.0694 eV⁻¹, χ = -0.0561 eV⁻¹, U = 3.427 eV
Eu (atom 45 and its equivalents): n₀ = 6.1196, χ₀ = -0.0858 eV⁻¹, χ = -0.0644 eV⁻¹, U = 3.867 eV
Eu (atom 46 and its equivalents): n₀ = 6.1160, χ₀ = -0.0723 eV⁻¹, χ = -0.0579 eV⁻¹, U = 3.436 eV
Eu (atom 47 and its equivalents): n₀ = 6.1160, χ₀ = -0.0723 eV⁻¹, χ = -0.0579 eV⁻¹, U = 3.436 eV

Our DFT code, linear response in r²SCAN+U, polymorph S4, in the lowest state of an earlier search, with U in = Cr 3.65 eV, Eu 3.58 eV, cell repeated 2×1×1
Crystal: 96 atoms, lattice volume = 1177.805 Å³
Cr (atom 32 and its equivalents): n₀ = 4.1774, χ₀ = -0.2068 eV⁻¹, χ = -0.1187 eV⁻¹, U = 3.590 eV
Cr (atom 33 and its equivalents): n₀ = 4.1774, χ₀ = -0.2068 eV⁻¹, χ = -0.1187 eV⁻¹, U = 3.589 eV
Eu (atom 42 and its equivalents): n₀ = 6.0980, χ₀ = -0.0536 eV⁻¹, χ = -0.0466 eV⁻¹, U = 2.827 eV
Eu (atom 43 and its equivalents): n₀ = 6.0998, χ₀ = -0.0618 eV⁻¹, χ = -0.0516 eV⁻¹, U = 3.202 eV
Eu (atom 44 and its equivalents): n₀ = 6.0980, χ₀ = -0.0536 eV⁻¹, χ = -0.0465 eV⁻¹, U = 2.826 eV
Eu (atom 45 and its equivalents): n₀ = 6.0998, χ₀ = -0.0618 eV⁻¹, χ = -0.0516 eV⁻¹, U = 3.203 eV
Eu (atom 46 and its equivalents): n₀ = 6.0980, χ₀ = -0.0568 eV⁻¹, χ = -0.0486 eV⁻¹, U = 2.976 eV
Eu (atom 47 and its equivalents): n₀ = 6.0980, χ₀ = -0.0568 eV⁻¹, χ = -0.0486 eV⁻¹, U = 2.976 eV

Our DFT code, linear response in r²SCAN+U, polymorph S4, in the lowest state of the search below, with U in = Cr 3.59 eV, Eu 3.0 eV, cell repeated 2×1×1
Crystal: 96 atoms, lattice volume = 1177.805 Å³
Cr (atom 32 and its equivalents): n₀ = 4.1791, χ₀ = -0.2082 eV⁻¹, χ = -0.1189 eV⁻¹, U = 3.606 eV
Cr (atom 33 and its equivalents): n₀ = 4.1791, χ₀ = -0.2082 eV⁻¹, χ = -0.1189 eV⁻¹, U = 3.606 eV
Eu (atom 42 and its equivalents): n₀ = 6.1095, χ₀ = -0.0629 eV⁻¹, χ = -0.0522 eV⁻¹, U = 3.256 eV
Eu (atom 43 and its equivalents): n₀ = 6.1130, χ₀ = -0.0772 eV⁻¹, χ = -0.0600 eV⁻¹, U = 3.704 eV
Eu (atom 44 and its equivalents): n₀ = 6.1094, χ₀ = -0.0628 eV⁻¹, χ = -0.0521 eV⁻¹, U = 3.250 eV
Eu (atom 45 and its equivalents): n₀ = 6.1130, χ₀ = -0.0772 eV⁻¹, χ = -0.0600 eV⁻¹, U = 3.704 eV
Eu (atom 46 and its equivalents): n₀ = 6.1101, χ₀ = -0.0671 eV⁻¹, χ = -0.0549 eV⁻¹, U = 3.310 eV
Eu (atom 47 and its equivalents): n₀ = 6.1101, χ₀ = -0.0671 eV⁻¹, χ = -0.0549 eV⁻¹, U = 3.310 eV

U by element, polymorph S4. The U used comes from the state before the last search, as the mean over that element's sites, and the last column is how far it moves when recalculated in that search's lowest state
element  U used (eV)  from             change (eV)
Cr       3.59         linear response  0.02
Eu       3.0          linear response  0.42

Occupation-matrix control in r²SCAN+U, polymorph S4, Cr with 3 electrons: 12 of 12 starts converged, and the lowest 11 end within 1 meV an ion of each other
above lowest (eV an ion)  gap (eV)  moments (μB)
0.0000                    0.31      Cr +2.41,+2.41 Eu |m| 5.91 to 5.92

Occupation-matrix control in r²SCAN+U, polymorph S4, Eu with 6 electrons: 11 of 11 starts converged (its two orbital bases give 11 distinct high-spin fillings), and the lowest 10 are listed
start                                              above lowest (eV an ion)  gap (eV)  moments (μB)
↑ z3 xz2 yz2 z(x2-y2) xyz x(x2-3y2), ↓ none        0.0000                    0.31      Cr +2.41,+2.41 Eu |m| 5.91 to 5.92
↑ z3 xz2 z(x2-y2) xyz x(x2-3y2) y(3x2-y2), ↓ none  0.0000                    0.31      Cr +2.41,+2.41 Eu |m| 5.91 to 5.92
↑ y3 z3 x(y2-z2) y(z2-x2) z(x2-y2) xyz, ↓ none     0.0000                    0.31      Cr +2.41,+2.41 Eu |m| 5.91 to 5.92
↑ x3 y3 z3 x(y2-z2) z(x2-y2) xyz, ↓ none           0.0000                    0.31      Cr +2.41,+2.41 Eu |m| 5.91 to 5.92
↑ z3 xz2 yz2 z(x2-y2) xyz y(3x2-y2), ↓ none        0.0000                    0.31      Cr +2.41,+2.41 Eu |m| 5.91 to 5.92
↑ x3 y3 z3 x(y2-z2) y(z2-x2) xyz, ↓ none           0.0000                    0.31      Cr +2.41,+2.41 Eu |m| 5.91 to 5.92
↑ z3 yz2 z(x2-y2) xyz x(x2-3y2) y(3x2-y2), ↓ none  0.0000                    0.31      Cr +2.41,+2.41 Eu |m| 5.91 to 5.92
↑ x3 y3 z3 y(z2-x2) z(x2-y2) xyz, ↓ none           0.0000                    0.31      Cr +2.41,+2.41 Eu |m| 5.91 to 5.92
↑ x3 y3 z3 x(y2-z2) y(z2-x2) z(x2-y2), ↓ none      0.0001                    0.31      Cr +2.41,+2.41 Eu |m| 5.91 to 5.92
↑ x3 y3 x(y2-z2) y(z2-x2) z(x2-y2) xyz, ↓ none     0.0862                    0.14      Cr +2.41,+2.41 Eu |m| 5.89 to 5.92

U-ramping in r²SCAN+U, polymorph S4
share of U  E (eV)         gap (eV)
0           -114212.75838  0.0
0.1         -114208.97605  0.0
0.2         -114208.3031   0.0
0.4         -114207.01758  0.01
0.6         -114205.81878  0.056
0.8         -114204.6944   0.114
1           -114203.62447  0.312

The routes to the ground state at that U, polymorph S4. Each is named for its start, which the run is free to leave. The fillings tried have the nominal charge's count of electrons, or one within an electron of it. Where none of them beat the state that the search began with, an element's lowest filling is that state's
route                          E (eV)         gap (eV)  moments (μB)
lowest of all                  -114206.68865  0.31      Cr +2.41,+2.41 Eu +5.92,+5.92,+5.92,+5.92,+5.91,+5.91
each element's lowest filling  -114206.45734  0.175     Cr +2.41,+2.41 Eu +5.90,+5.92,+5.92,+5.92,+5.89,+5.91
Our code's search              -114206.68862  0.31      Cr +2.41,+2.41 Eu +5.92,+5.92,+5.92,+5.92,+5.91,+5.91
U-ramping                      -114203.62447  0.312     Cr -2.41,-2.41 Eu +0.00,+5.91,+5.92,-5.92,+5.91,+5.91

Unlike fillings after relaxation of the cell and atoms in r²SCAN+U+D4, polymorph S4. The spin orders are calculated on filling 2
state      atoms  volume (Å³ an atom)  space group  E (eV)         gap (eV)  moments (μB)
filling 1  48     12.297               Cc           -114211.25181  1.428     Cr +2.48,+2.48 Eu +5.91,+5.91,+5.91,+5.91,+5.91,+5.91
filling 2  48     12.297               Cc           -114211.25181  1.428     Cr +2.48,+2.48 Eu +5.91,+5.91,+5.91,+5.91,+5.91,+5.91

The primitive cell to which the supercells and wavevectors below refer, and its spins, polymorph S4
a =   0.1086  -0.0004  -5.2995  (Å; length 5.301)
b =   0.0009  -5.5182  -0.0004  (Å; length 5.518)
c = -20.1830  -2.7556   0.0030  (Å; length 20.370)
element  fractional position   moment (μB)
Cr       0.4032 0.6685 0.9497  +2.48
Cr       0.9032 0.3807 0.9497  +2.48
Eu       0.2137 0.0129 0.4559  +5.91
Eu       0.5960 0.6466 0.2002  +5.91
Eu       0.7138 0.5295 0.4559  +5.92
Eu       0.0961 0.1536 0.2002  +5.91
Eu       0.8297 0.4037 0.7113  +5.92
Eu       0.3297 0.8837 0.7113  +5.91

Collinear spin orders in r²SCAN+U, polymorph S4, with the occupation matrices held (which in tests changed such energies by up to about a third): the lowest 14 of 34, each against parallel spins in its own supercell (rows of the matrix on the primitive cell)
supercell    spins             above parallel (meV a primitive cell)  gap (eV)
100/011/002  uuuddududduddudu  -3.898                                 1.53
100/020/001  ddduudduuuduuddu  -3.760                                 1.53
100/020/001  uudduuuudddduudd  -3.224                                 1.53
100/010/001  uuuddudu          -2.678                                 1.41
100/010/001  uuuuddud          -2.408                                 1.41
100/020/001  dduuuuuuuudddddd  -2.222                                 1.54
100/020/001  dddddduuuuuuuudd  -2.222                                 1.54
100/020/001  dduddddduududuuu  -2.196                                 1.53
100/020/001  uuududddddududud  -0.964                                 1.53
101/010/002  ddududddddduduuu  -0.921                                 1.43
100/010/001  uuuddduu          -0.656                                 1.41
100/010/001  uuuududd          -0.278                                 1.41
100/010/001  uudddddd          1.131                                  1.42
100/010/001  uuududdd          1.426                                  1.42

The order that is called the lowest from here on, polymorph S4
uuuddududduddudu in 100/011/002

Heisenberg fit, E = −Σ J s·s′ over pairs of unit spins within 7.0 Å, polymorph S4: 34 orders, rms energy 12.232 meV, rms miss of an order that is left out 0.239 meV
pair   distance (Å)  pairs a cell  J (meV)         error (meV)
Cr–Cr  3.09–3.09     2             5.320           0.023
Cr–Cr  4.74–4.74     2             0.041           0.024
Cr–Cr  5.30–5.30     2             0.096           0.026
Cr–Cr  5.52–5.52     2             -0.317          0.024
Cr–Eu  4.85–4.85     2             -0.004          0.024
Cr–Eu  5.17–5.17     2             0.006           0.023
Cr–Eu  5.76–5.76     4             0.032           0.016
Cr–Eu  6.02–6.02     2             0.008           0.022
Cr–Eu  6.31–6.35     4             0.001           0.014
Cr–Eu  6.55–6.72     6             0.032           0.012
Cr–Eu  6.93–6.97     4             0.061           0.013
Eu–Eu  3.75–3.91     12            -0.135          0.004
Eu–Eu  5.18–5.30     10            0.008           0.007
Eu–Eu  5.52–5.52     6             -0.011          0.009
Eu–Eu  6.18–6.27     8             -0.002          0.005
Eu–Eu  6.60–6.69     8             not determined

Classical Monte Carlo on the fitted couplings, without anisotropy, polymorph S4. Those that aren't determined keep the damped fit's own values. The order parameter m is the root of the spins' share in their strongest wavevector, and the other columns are the largest cell's. χ is from the net moment's mean square with nothing subtracted, so in a cell with a net moment it grows with the cell
T (K)  m, 576 spins  m, 1024 spins  m, 4608 spins  C (k_B a spin)  χ (μB/T a spin)  net moment / saturation  wavevector
0.917  0.526         0.539          0.468          1.31            1.24             0.006                    0 0 0.25
1.22   0.446         0.378          0.356          1.80            1.32             0.007                    0 0.5 0.25
1.61   0.405         0.427          0.359          0.67            1.59             0.009                    0 0.5 0.25
2      0.459         0.450          0.312          0.57            1.41             0.010                    0 0.5 0
2.65   0.433         0.388          0.324          0.42            1.25             0.010                    0 0.5 0.5
3.52   0.407         0.391          0.351          0.37            1.12             0.011                    0 0.5 0.25
4.67   0.388         0.369          0.338          0.34            1                0.012                    0 0.5 0.25
5.77   0.382         0.341          0.320          0.33            0.885            0.013                    0 0.5 0.25
7.66   0.361         0.343          0.280          0.33            0.8              0.014                    0 0.5 0.5
10     0.315         0.278          0.216          0.32            0.533            0.013                    0 0.5 0.25
12.6   0.286         0.248          0.165          0.34            0.451            0.014                    0 0.5 0.25
16.7   0.249         0.207          0.120          0.30            0.391            0.014                    0 0.5 0.25

Peaks in that Monte Carlo, polymorph S4
spins  peak of m's variance (K)  maximum of smoothed C (K)  its height (k_B a spin)
576    0.92                      0.984                      1.52
1024   3.6                       1.13                       1.52
4608   0.97                      1.13                       1.66
peak of m's variance for 8 sets of couplings drawn from the fit's errors, each cooled through half as many temperatures, 576 spins (K): 1.06, 1.07, 1.09, 1.07, 0.93, 1.06, 1.06, 1.06
their standard deviation (K): 0.05
m at the lowest temperature (0.917 K), from the smallest cell to the largest: 0.526, 0.539, 0.468
the largest cell's strongest wavevector at the 1 temperatures below the peak: 0 0 0.25 at 1
its highest m there: 0.468, too low to establish an order with one wavevector
m stays large well above the peak of its variance, so that peak may lie below the temperature at which the order is lost

The lowest order after its own relaxation in r²SCAN+U+D4, polymorph S4. A supercell has its own k-mesh, so this energy doesn't compare with the primitive cell's
state         atoms  volume (Å³ an atom)  space group  E (eV)         gap (eV)  moments (μB)
lowest order  96     12.297               Cc           -228422.51259  1.538     Cr +2.48,+2.48,-2.48,-2.48 Eu |m| 5.91 to 5.91



Our DFT code, the run with spin–orbit coupling, polymorph S4. Fully relativistic potentials give this energy a zero of its own.
r²SCAN+U gives a shell that isn't half full too little orbital moment, in an f shell by several times, so its orbital and total moments here are unreliable
Magnetization: |M| = 3.9721 μB,  M = (+3.9721, +0.0024, +0.0047) μB
E sigma→0 (E₀):  -228099.764486 eV
--- Hubbard shell moments (per corrected site; Tr N in electrons; μ in μ_B) ---
  shell 0 (Cr): Tr N=4.1554  μ_S=(+2.8720, +0.0000, +0.0001)  μ_L=(-0.0290, +0.0004, -0.0001)  μ=(+2.8430, +0.0004, +0.0000)
  shell 1 (Cr): Tr N=4.1953  μ_S=(-0.9698, +0.0003, -0.0007)  μ_L=(+0.0103, -0.0007, +0.0240)  μ=(-0.9595, -0.0005, +0.0233)
  shell 2 (Eu): Tr N=6.1063  μ_S=(+5.9348, -0.0000, +0.0000)  μ_L=(-0.3697, -0.0000, -0.0016)  μ=(+5.5651, -0.0000, -0.0015)
  shell 3 (Eu): Tr N=6.1066  μ_S=(-5.9353, -0.0002, -0.0001)  μ_L=(+0.3702, +0.0015, +0.0008)  μ=(-5.5652, +0.0013, +0.0008)
  shell 4 (Eu): Tr N=6.1063  μ_S=(+5.9350, +0.0000, +0.0000)  μ_L=(-0.3698, -0.0000, -0.0017)  μ=(+5.5652, -0.0000, -0.0016)
  (the other shells' lines are left out)

Our DFT code, high-frequency dielectric tensor by linear response in HSE06, polymorph S4, and the hybrid's share of exact exchange
  4.830   -0.004   -0.089
 -0.004    4.445   -0.000
 -0.089   -0.000    4.468
3 / trace = 3 / 13.742 = 0.218
Our DFT code warned that the k-mesh looks too coarse for this response.

On the structure relaxed in r2SCAN+EpsX+D4, polymorph S4 (96 atoms, Cc, 12.085 Å³ an atom). The gaps are between the points of a coarse k-mesh, and so are upper limits
method and order                E (eV)         gap (eV)  net moment (μB)  moments (μB)
r2SCAN+EpsX+D4, lowest order    -228373.60897  3.853     0.0              Cr +2.45,+2.45,-2.45,-2.45 Eu |m| 5.91 to 5.91
r2SCAN+EpsX+D4, parallel spins  -228373.59373  3.695     84.0             Cr +2.45,+2.45,+2.45,+2.45 Eu |m| 5.91 to 5.91
HSE06+D4, lowest order          -228037.06299  2.827     0.0              Cr +2.43,+2.43,-2.43,-2.43 Eu |m| 5.89 to 5.89

The lowest order's own cell after that relaxation, and its moments over 0.3 μB, polymorph S4
a =  -0.1086   0.0002   5.2723  (Å; length 5.273)
b =   0.0006 -10.9751  -0.0004  (Å; length 10.975)
c =  20.0500  -2.7448  -0.0060  (Å; length 20.237)
element  fractional position   moment (μB)
Cr       0.5967 0.8085 0.0503  +2.45
Cr       0.0968 0.6658 0.0503  +2.45
Eu       0.7863 0.2344 0.5441  +5.91
Eu       0.4039 0.4232 0.8002  -5.91
Eu       0.2863 0.4930 0.5441  -5.91
Eu       0.9039 0.1766 0.8002  +5.91
Eu       0.1697 0.5578 0.2882  -5.91
Eu       0.6697 0.7976 0.2882  +5.91
Cr       0.5968 0.3085 0.0503  -2.45
Cr       0.0968 0.1658 0.0503  -2.45
Eu       0.7863 0.7344 0.5441  +5.91
Eu       0.4039 0.9232 0.8002  -5.91
Eu       0.2863 0.9930 0.5441  -5.91
Eu       0.9039 0.6766 0.8002  +5.91
Eu       0.1697 0.0578 0.2882  -5.91
Eu       0.6697 0.2976 0.2882  +5.91

### Limits

An order is the lowest only among the collinear ones that were tried, and on the one state of the open shells that they started from. Any temperature is for classical spins with fitted couplings. For an open f shell that isn't half filled, those leave out the shell's large anisotropy, and the temperature is no prediction.

## Charges and bonding of Eu3Nb4CrO16 in polymorph S4

It is one ordered structure, in space group Cc.

Bader's analysis divides space at the surfaces across which the electron density has no gradient, so that each nucleus has a basin. The basins were found in the density of all electrons, rebuilt from the projector-augmented waves, with the weights of Yu and Trinkle in critic2. The smooth valence density was then added up in them, since a grid can't resolve the cusps at the nuclei.

The cell has 48 atoms, and these vectors in Å, which fix the axes x, y and z and all fractional coordinates: a₁ = (0.1077, 0.0000, -5.3004); a₂ = (0.0000, -5.5113, 0.0000); a₃ = (-20.1595, 2.7556, 0.0000). The density is that of r²SCAN+rVV10 in VASP at 600 eV, on a 5×4×1 mesh of k-points, and is tabulated on a grid of 80×80×300 points. A Hubbard U − J of 2.9 eV on the d shell of Cr and 5.6 eV on the f shell of Eu is added, as calculated in VASP for this composition (for Cr chosen within the range tried to match half of HSE06's gap; for Eu chosen within the range tried to match HSE06's gap), and the structure is kept as it was relaxed, without a U and with the relaxation's own spins. That relaxation ended with no gap. The spins are in the lowest collinear order that was found for a cell of 48 atoms, with opposed sublattices.

```
       N       E                     dE             d eps       ncg     rms          rms(c)
DAV:   1    -0.800665699268E+03   -0.80067E+03   -0.50527E-04 23310   0.101E-01    0.772E-02
DAV:   2    -0.800665709373E+03   -0.10105E-04   -0.10206E-04 11920   0.279E-02    0.641E-02
DAV:   3    -0.800665711687E+03   -0.23141E-05   -0.30386E-05 11980   0.227E-02    0.505E-02
DAV:   4    -0.800665714551E+03   -0.28636E-05   -0.20026E-05 11560   0.493E-02    0.249E-02
DAV:   5    -0.800665714662E+03   -0.11150E-06   -0.10244E-05 11350   0.266E-02
   1 F= -.80066571E+03 E0= -.80066571E+03  d E =-.692179E-16  mag=     6.0000
```

This is critic2's table, with the atoms in order of atomic number. Volumes are in bohr³, each of 0.14818 Å³. The last column has the valence electrons in each basin, and the columns cp, ncp and mult, which label the sites, aren't used. Nor are Pop and Lap, the sums of the whole density and its Laplacian, which the cusps spoil.

```
* Integrated atomic properties
# Integrable properties 1 to 4
# Id   cp   ncp   Name  Z   mult     Volume            Pop             Lap          electrons
  1    1    1      O    8   --   8.43680051E+01  9.34054252E+00  8.33231806E-03  7.29090260E+00
  2    2    2      O    8   --   8.47133747E+01  9.26207815E+00  2.53284865E-01  7.29726368E+00
  3    3    3      O    8   --   8.38606660E+01  9.27049191E+00  9.12720586E-03  7.29679385E+00
  4    4    4      O    8   --   8.47537554E+01  9.30313571E+00 -1.07433237E-01  7.29392735E+00
  5    5    5      O    8   --   8.96388568E+01  9.19055623E+00 -3.86903141E-03  7.21268517E+00
  6    6    6      O    8   --   8.90061668E+01  9.19256673E+00 -2.76553376E-01  7.20702868E+00
  7    7    7      O    8   --   8.93141760E+01  9.23124414E+00  2.57890160E-02  7.20714334E+00
  8    8    8      O    8   --   8.99753828E+01  9.23122810E+00 -3.03787362E-01  7.20340989E+00
  9    9    2      O    8   --   8.46446121E+01  9.26450438E+00  1.47755811E-02  7.29661768E+00
  10   10   1      O    8   --   8.42922808E+01  9.28479204E+00  1.29426367E-02  7.29027007E+00
  11   11   4      O    8   --   8.48335474E+01  9.29161398E+00 -6.67307684E-02  7.29465398E+00
  12   12   3      O    8   --   8.38780897E+01  9.23976852E+00 -1.39020258E-02  7.29709900E+00
  13   13   7      O    8   --   8.96606529E+01  9.23735226E+00 -2.31890303E-01  7.20936554E+00
  14   14   8      O    8   --   9.02722191E+01  9.27202842E+00 -1.28283203E-01  7.20533120E+00
  15   15   5      O    8   --   8.92938011E+01  9.18348686E+00 -7.87653316E-02  7.21046421E+00
  16   16   6      O    8   --   8.86640964E+01  9.18399177E+00  1.25190374E-01  7.20485235E+00
  17   17   9      O    8   --   9.27580989E+01  9.18951000E+00  5.89050813E-02  7.19458841E+00
  18   18   10     O    8   --   9.30792579E+01  9.18342821E+00 -1.22172597E-01  7.21756215E+00
  19   19   11     O    8   --   8.14327593E+01  9.25763484E+00  9.29662616E-01  7.29713037E+00
  20   20   12     O    8   --   8.69393763E+01  9.18658827E+00  1.90475846E-01  7.23301498E+00
  21   21   13     O    8   --   8.58476710E+01  9.17547467E+00  9.56392503E-02  7.18570567E+00
  22   22   14     O    8   --   8.35817089E+01  9.27243420E+00 -4.70888067E-02  7.30090910E+00
  23   23   15     O    8   --   8.42817726E+01  9.17471153E+00  6.43864607E-02  7.20893297E+00
  24   24   16     O    8   --   8.85701277E+01  9.23103651E+00 -5.85523711E-01  7.18152777E+00
  25   25   10     O    8   --   9.24496732E+01  9.16097892E+00 -2.48720603E-02  7.21349138E+00
  26   26   9      O    8   --   9.32450978E+01  9.16684338E+00  1.69395622E-01  7.19769311E+00
  27   27   12     O    8   --   8.75958090E+01  9.18969271E+00  1.74985859E-01  7.23820408E+00
  28   28   11     O    8   --   8.15223931E+01  9.27377492E+00 -1.37113137E-01  7.29813782E+00
  29   29   15     O    8   --   8.48292919E+01  9.17653786E+00  2.15905771E-01  7.21321700E+00
  30   30   16     O    8   --   8.89435061E+01  9.21384494E+00 -6.02367213E-02  7.18420700E+00
  31   31   13     O    8   --   8.52366790E+01  9.17119940E+00 -3.34900586E-02  7.18145041E+00
  32   32   14     O    8   --   8.37625362E+01  9.25457107E+00 -1.86509884E-01  7.30213137E+00
  33   33   17     Cr   24  --   5.11750583E+01  2.20511113E+01  4.71084918E-02  1.20354570E+01
  34   34   17     Cr   24  --   5.12705951E+01  2.20493939E+01  1.60481761E-01  1.20361919E+01
  35   35   18     Nb   41  --   6.46368768E+01  3.66338444E+01  1.04869387E-01  1.02127810E+01
  36   36   18     Nb   41  --   6.46344618E+01  3.65737652E+01  6.16566674E-02  1.02128012E+01
  37   37   19     Nb   41  --   6.45222516E+01  3.78263981E+01  7.23859961E-02  1.02103737E+01
  38   38   19     Nb   41  --   6.45219488E+01  3.75889237E+01 -7.69249188E-02  1.02103525E+01
  39   39   20     Nb   41  --   6.33838142E+01  3.65935479E+01  5.86337161E-03  1.01710432E+01
  40   40   20     Nb   41  --   6.33506197E+01  3.65399268E+01  1.24874666E-02  1.01711441E+01
  41   41   21     Nb   41  --   6.39474291E+01  3.69231358E+01 -1.48702788E-02  1.01849746E+01
  42   42   21     Nb   41  --   6.38316821E+01  3.66259254E+01 -6.79743169E-02  1.01843576E+01
  43   43   22     Eu   63  --   9.52901876E+01  5.91386577E+01  9.81345101E-02  1.47847088E+01
  44   44   23     Eu   63  --   9.62286990E+01  5.80595476E+01  9.24065610E-02  1.47847320E+01
  45   45   22     Eu   63  --   9.52907651E+01  6.65041552E+01  3.22811746E-01  1.47846989E+01
  46   46   23     Eu   63  --   9.61027991E+01  5.76122199E+01  6.51386728E-02  1.47842045E+01
  47   47   24     Eu   63  --   9.53466508E+01  6.05320450E+01 -9.01493013E-01  1.47831464E+01
  48   48   24     Eu   63  --   9.53341688E+01  5.87004877E+01  7.73410068E-02  1.47833237E+01
------------------------------------------------------------------------------------------------
  Sum                            3.97411345E+03  9.95210729E+02  1.02419739E-11  4.26000003E+02
```

critic2 took 3.8 s, reading the grids included, with 16 threads (AMD EPYC).

The basins hold 426.000 of the cell's 426 valence electrons, and fill 588.90 of its 588.90 Å³. An atom's charge is the valence count that the calculation gives it, less the electrons N in its basin. Its radius is that of a sphere of the basin's volume.

The moments are sums of VASP's spin density in soft-edged spheres round the atoms, as large as can be without overlapping (radii Cr 0.88 Å, Eu 1.05 Å). They miss the spin between the spheres, so they can lie below VASP's projected moments.

| Site | Atoms | Fractional position | Valence | N | Charge (e) | Volume (Å³) | Radius (Å) | Moment in a sphere (μB) |
| --- | --- | --- | --- | --- | --- | --- | --- | --- |
| Eu1 | 2 | 0.215 0.470 0.456 | 17 | 14.785 | +2.215 | 14.12 | 1.50 | +5.93, -5.93 |
| Eu2 | 2 | 0.592 0.848 0.201 | 17 | 14.784 | +2.216 | 14.25 | 1.50 | -5.93, +5.93 |
| Eu3 | 2 | 0.835 0.115 0.711 | 17 | 14.783 | +2.217 | 14.13 | 1.50 | -5.93, +5.93 |
| Nb1 | 2 | 0.655 0.463 0.329 | 13 | 10.213 | +2.787 | 9.58 | 1.32 | 0.00, 0.00 |
| Nb2 | 2 | 0.774 0.592 0.584 | 13 | 10.210 | +2.790 | 9.56 | 1.32 | 0.00, 0.00 |
| Nb3 | 2 | 0.917 0.735 0.839 | 13 | 10.171 | +2.829 | 9.39 | 1.31 | +0.01, +0.02 |
| Nb4 | 2 | 0.662 0.216 0.072 | 13 | 10.185 | +2.815 | 9.47 | 1.31 | +0.01, +0.01 |
| Cr | 2 | 0.401 0.617 0.950 | 14 | 12.036 | +1.964 | 7.59 | 1.22 | +2.41, +2.41 |
| O1 | 2 | 0.034 0.764 0.643 | 6 | 7.291 | -1.291 | 12.50 | 1.44 | 0.00, 0.00 |
| O2 | 2 | 0.014 0.820 0.525 | 6 | 7.297 | -1.297 | 12.55 | 1.44 | 0.00, 0.00 |
| O3 | 2 | 0.393 0.576 0.269 | 6 | 7.297 | -1.297 | 12.43 | 1.44 | 0.00, 0.00 |
| O4 | 2 | 0.417 0.752 0.387 | 6 | 7.294 | -1.294 | 12.57 | 1.44 | 0.00, 0.00 |
| O5 | 2 | 0.398 0.180 0.522 | 6 | 7.212 | -1.212 | 13.26 | 1.47 | 0.00, 0.00 |
| O6 | 2 | 0.651 0.404 0.646 | 6 | 7.206 | -1.206 | 13.16 | 1.46 | 0.00, 0.00 |
| O7 | 2 | 0.033 0.114 0.390 | 6 | 7.208 | -1.208 | 13.26 | 1.47 | 0.00, 0.00 |
| O8 | 2 | 0.775 0.215 0.266 | 6 | 7.204 | -1.204 | 13.35 | 1.47 | 0.00, 0.00 |
| O9 | 2 | 0.755 0.478 0.134 | 6 | 7.196 | -1.196 | 13.78 | 1.49 | 0.00, +0.01 |
| O10 | 2 | 0.968 0.127 0.019 | 6 | 7.216 | -1.216 | 13.75 | 1.49 | +0.01, +0.01 |
| O11 | 2 | 0.633 0.829 0.781 | 6 | 7.298 | -1.298 | 12.07 | 1.42 | 0.00, 0.00 |
| O12 | 2 | 0.743 0.079 0.888 | 6 | 7.236 | -1.236 | 12.93 | 1.46 | 0.00, 0.00 |
| O13 | 2 | 0.585 0.394 0.000 | 6 | 7.184 | -1.184 | 12.68 | 1.45 | 0.00, 0.00 |
| O14 | 2 | 0.380 0.125 0.129 | 6 | 7.302 | -1.302 | 12.40 | 1.44 | 0.00, 0.00 |
| O15 | 2 | 0.228 0.320 0.901 | 6 | 7.211 | -1.211 | 12.53 | 1.44 | 0.00, 0.00 |
| O16 | 2 | 0.002 0.475 0.778 | 6 | 7.183 | -1.183 | 13.15 | 1.46 | 0.00, +0.01 |

For an error bar the charges were found again in r²SCAN+U with lighter settings: 500 eV, a 2×2×1 mesh, a grid of 64×72×240 points and no rVV10.

```
* Integrated atomic properties
# Integrable properties 1 to 4
# Id   cp   ncp   Name  Z   mult     Volume            Pop             Lap          electrons
  1    1    1      O    8   --   8.42008513E+01  9.26806409E+00 -2.85693867E-01  7.29065514E+00
  2    2    2      O    8   --   8.45658403E+01  9.64717609E+00  2.18340208E-01  7.29745826E+00
  3    3    3      O    8   --   8.37285781E+01  9.22166675E+00  4.38800464E-02  7.29742378E+00
  4    4    4      O    8   --   8.46220403E+01  9.32185481E+00 -4.18364736E-01  7.29396377E+00
  5    5    5      O    8   --   8.95394344E+01  9.12988326E+00  1.07599289E-01  7.21119953E+00
  6    6    6      O    8   --   8.89443915E+01  9.25191088E+00  1.52004702E-02  7.20592078E+00
  7    7    7      O    8   --   8.92619282E+01  9.18635404E+00 -7.17849709E-02  7.20589280E+00
  8    8    8      O    8   --   8.99697670E+01  9.12472124E+00  4.64956921E-01  7.20223123E+00
  9    9    2      O    8   --   8.45347730E+01  9.43076827E+00  3.56991349E-01  7.29700911E+00
  10   10   1      O    8   --   8.41517829E+01  9.23418512E+00 -2.65767623E-01  7.29037976E+00
  11   11   4      O    8   --   8.47058664E+01  9.28966880E+00  2.21154026E-01  7.29497827E+00
  12   12   3      O    8   --   8.37497320E+01  9.26620456E+00  4.48507132E-02  7.29748571E+00
  13   13   7      O    8   --   8.95704446E+01  9.21694719E+00 -5.49525962E-02  7.20796819E+00
  14   14   8      O    8   --   9.02285172E+01  9.14198316E+00 -1.85923254E-03  7.20400452E+00
  15   15   5      O    8   --   8.92559148E+01  9.10473768E+00  3.49134753E-02  7.20923248E+00
  16   16   6      O    8   --   8.86457798E+01  9.16766734E+00 -5.49536374E-02  7.20392143E+00
  17   17   9      O    8   --   9.28527232E+01  9.17102804E+00 -2.17989569E-01  7.19395383E+00
  18   18   10     O    8   --   9.30647648E+01  9.19756336E+00 -3.56687992E-01  7.21691656E+00
  19   19   11     O    8   --   8.12754873E+01  9.18624219E+00  9.45845702E-02  7.29742319E+00
  20   20   12     O    8   --   8.70336989E+01  9.20428925E+00 -3.32482959E-02  7.23345222E+00
  21   21   13     O    8   --   8.56426634E+01  9.13459653E+00 -9.53090087E-03  7.18204827E+00
  22   22   14     O    8   --   8.34452804E+01  9.34717545E+00 -3.53510174E-02  7.30127580E+00
  23   23   15     O    8   --   8.42321303E+01  9.16834704E+00 -3.13014593E-01  7.20716482E+00
  24   24   16     O    8   --   8.85602602E+01  9.15583994E+00  1.77705953E-01  7.18023501E+00
  25   25   10     O    8   --   9.24992758E+01  9.18216036E+00  2.16278520E-01  7.21331117E+00
  26   26   9      O    8   --   9.32465700E+01  9.24766619E+00 -2.14531689E-01  7.19649529E+00
  27   27   12     O    8   --   8.75719022E+01  9.23048851E+00 -3.26901927E-01  7.23766129E+00
  28   28   11     O    8   --   8.14153327E+01  9.18090363E+00  2.65140449E-01  7.29896943E+00
  29   29   15     O    8   --   8.46813385E+01  9.15446765E+00  3.84780821E-02  7.21061774E+00
  30   30   16     O    8   --   8.89310214E+01  9.16977928E+00  3.96120177E-01  7.18311757E+00
  31   31   13     O    8   --   8.51367019E+01  9.13129653E+00  1.35158729E-01  7.17844419E+00
  32   32   14     O    8   --   8.35740669E+01  9.29529340E+00  8.83481550E-02  7.30221215E+00
  33   33   17     Cr   24  --   5.12162805E+01  2.10247883E+01 -3.55727871E-02  1.20392241E+01
  34   34   17     Cr   24  --   5.13002963E+01  2.26255684E+01  2.00126151E-01  1.20399210E+01
  35   35   18     Nb   41  --   6.48057396E+01  3.76988277E+01 -1.38197340E-01  1.02177094E+01
  36   36   18     Nb   41  --   6.47969559E+01  3.73844464E+01  1.40534857E-02  1.02177052E+01
  37   37   19     Nb   41  --   6.46969772E+01  3.65045465E+01  7.16785978E-02  1.02153982E+01
  38   38   19     Nb   41  --   6.46971514E+01  3.64956183E+01 -5.60138560E-02  1.02153207E+01
  39   39   20     Nb   41  --   6.35195588E+01  3.68358752E+01  2.56848695E-01  1.01742267E+01
  40   40   20     Nb   41  --   6.34822787E+01  3.64162161E+01 -1.17985712E-01  1.01742189E+01
  41   41   21     Nb   41  --   6.40782446E+01  3.62618871E+01 -3.09047245E-02  1.01885734E+01
  42   42   21     Nb   41  --   6.39754636E+01  3.62869833E+01 -1.14673941E-02  1.01880316E+01
  43   43   22     Eu   63  --   9.54811706E+01  5.65691217E+01  5.20580649E-03  1.47816117E+01
  44   44   23     Eu   63  --   9.63843674E+01  6.19863851E+01  1.23833725E-01  1.47815751E+01
  45   45   22     Eu   63  --   9.54982086E+01  5.71901745E+01 -4.75387476E-01  1.47818351E+01
  46   46   23     Eu   63  --   9.62791643E+01  5.78462383E+01  1.26448127E-02  1.47811018E+01
  47   47   24     Eu   63  --   9.55425511E+01  5.46412535E+01 -4.38866517E-03  1.47802886E+01
  48   48   24     Eu   63  --   9.55201815E+01  5.55786013E+01 -7.35418046E-02  1.47802324E+01
------------------------------------------------------------------------------------------------
  Sum                            3.97411345E+03  9.76507462E+02  6.30134833E-12  4.25999997E+02
```

critic2 took 3.8 s, reading the grids included, with 16 threads (AMD EPYC).

Then they were found with those settings in the hybrid HSE06, with no U.

```
       N       E                     dE             d eps       ncg     rms          rms(c)
DAV:   1    -0.629149410321E+03   -0.62915E+03   -0.13213E+01  6392   0.235E+01    0.593E+01
DAV:   2    -0.629487022697E+03   -0.33761E+00   -0.29321E+00  6408   0.107E+01    0.515E+01
DAV:   3    -0.629511608292E+03   -0.24586E-01   -0.57321E-01  7584   0.404E+00    0.401E+01
DAV:   4    -0.629518648444E+03   -0.70402E-02   -0.13429E-01  6928   0.177E+00    0.291E+01
DAV:   5    -0.629520390936E+03   -0.17425E-02   -0.41281E-02  6368   0.973E-01    0.214E+01
DAV:   6    -0.629522059232E+03   -0.16683E-02   -0.16975E-02  4056   0.599E-01    0.158E+01
DAV:   7    -0.629523107111E+03   -0.10479E-02   -0.94658E-03  3088   0.518E-01    0.117E+01
DAV:   8    -0.629523899424E+03   -0.79231E-03   -0.69403E-03  2840   0.494E-01    0.879E+00
DAV:   9    -0.629524491305E+03   -0.59188E-03   -0.53150E-03  2760   0.513E-01    0.658E+00
DAV:  10    -0.629524970938E+03   -0.47963E-03   -0.43872E-03  2800   0.509E-01    0.490E+00
DAV:  11    -0.629525412605E+03   -0.44167E-03   -0.39761E-03  2792   0.491E-01    0.363E+00
DAV:  12    -0.629525802848E+03   -0.39024E-03   -0.33488E-03  2768   0.467E-01    0.270E+00
DAV:  13    -0.629526090203E+03   -0.28736E-03   -0.23126E-03  2616   0.424E-01    0.203E+00
DAV:  14    -0.629526308277E+03   -0.21807E-03   -0.18441E-03  2560   0.408E-01
   1 F= -.62952631E+03 E0= -.62952631E+03  d E =-.653434E-12  mag=     6.0000
```

```
* Integrated atomic properties
# Integrable properties 1 to 4
# Id   cp   ncp   Name  Z   mult     Volume            Pop             Lap          electrons
  1    1    1      O    8   --   8.43738745E+01  9.28701347E+00 -2.77763963E-01  7.30961013E+00
  2    2    2      O    8   --   8.47356844E+01  9.66563469E+00  2.32748749E-01  7.31611114E+00
  3    3    3      O    8   --   8.38879956E+01  9.24002971E+00  2.05436902E-02  7.31596045E+00
  4    4    4      O    8   --   8.47936917E+01  9.34059530E+00 -3.88812603E-01  7.31283701E+00
  5    5    5      O    8   --   8.97784705E+01  9.14909638E+00  9.83578082E-02  7.23033343E+00
  6    6    6      O    8   --   8.91827936E+01  9.27117692E+00  1.90222751E-03  7.22518973E+00
  7    7    7      O    8   --   8.94969491E+01  9.20549210E+00 -9.97619249E-02  7.22504470E+00
  8    8    8      O    8   --   9.02156875E+01  9.14416864E+00  4.90090458E-01  7.22185826E+00
  9    9    2      O    8   --   8.47008731E+01  9.44935418E+00  3.30637911E-01  7.31569825E+00
  10   10   1      O    8   --   8.43271437E+01  9.25316473E+00 -2.64001592E-01  7.30933754E+00
  11   11   4      O    8   --   8.48830687E+01  9.30850048E+00  2.58519340E-01  7.31392809E+00
  12   12   3      O    8   --   8.39073338E+01  9.28452584E+00 -4.46103619E-02  7.31599752E+00
  13   13   7      O    8   --   8.98123396E+01  9.23604136E+00 -3.36159774E-02  7.22710080E+00
  14   14   8      O    8   --   9.04805991E+01  9.16142955E+00 -4.66533312E-03  7.22364068E+00
  15   15   5      O    8   --   8.94902521E+01  9.12398745E+00  1.18995122E-02  7.22839179E+00
  16   16   6      O    8   --   8.88810522E+01  9.18700245E+00 -5.71039120E-02  7.22321326E+00
  17   17   9      O    8   --   9.31003962E+01  9.18956542E+00 -2.18444484E-01  7.21230658E+00
  18   18   10     O    8   --   9.31727573E+01  9.21201126E+00 -3.28518591E-01  7.23096264E+00
  19   19   11     O    8   --   8.13974812E+01  9.20471949E+00  9.70720084E-02  7.31544698E+00
  20   20   12     O    8   --   8.70839755E+01  9.21879068E+00 -3.87621976E-02  7.24730584E+00
  21   21   13     O    8   --   8.56058813E+01  9.14170257E+00 -1.58485053E-02  7.18872708E+00
  22   22   14     O    8   --   8.35883128E+01  9.36559677E+00 -7.52612811E-02  7.31961821E+00
  23   23   15     O    8   --   8.42015981E+01  9.17783146E+00 -2.99685405E-01  7.21592584E+00
  24   24   16     O    8   --   8.87747307E+01  9.17445053E+00  1.80435766E-01  7.19828090E+00
  25   25   10     O    8   --   9.26000165E+01  9.19663720E+00  2.46755791E-01  7.22730425E+00
  26   26   9      O    8   --   9.35007294E+01  9.26618686E+00 -1.25950525E-01  7.21485845E+00
  27   27   12     O    8   --   8.76329970E+01  9.24510991E+00 -3.22165156E-01  7.25157857E+00
  28   28   11     O    8   --   8.15375699E+01  9.19942256E+00  2.39105908E-01  7.31701663E+00
  29   29   15     O    8   --   8.46588307E+01  9.16398921E+00  7.13856568E-02  7.21943016E+00
  30   30   16     O    8   --   8.91474943E+01  9.18836608E+00  4.04925650E-01  7.20113034E+00
  31   31   13     O    8   --   8.50948213E+01  9.13846607E+00  1.28970802E-01  7.18510959E+00
  32   32   14     O    8   --   8.37205301E+01  9.31377986E+00  9.28498315E-02  7.32060625E+00
  33   33   17     Cr   24  --   5.17477222E+01  2.10480428E+01 -5.18540241E-02  1.20624737E+01
  34   34   17     Cr   24  --   5.18367608E+01  2.26493340E+01  1.54102871E-01  1.20630706E+01
  35   35   18     Nb   41  --   6.41444876E+01  3.76347299E+01 -1.20633216E-01  1.01537572E+01
  36   36   18     Nb   41  --   6.41368467E+01  3.73203145E+01  9.82047588E-03  1.01537550E+01
  37   37   19     Nb   41  --   6.40386784E+01  3.64399046E+01  6.67694665E-02  1.01512646E+01
  38   38   19     Nb   41  --   6.40382473E+01  3.64309886E+01 -5.97808811E-02  1.01512224E+01
  39   39   20     Nb   41  --   6.29397528E+01  3.67724263E+01  2.64279865E-01  1.01104524E+01
  40   40   20     Nb   41  --   6.29025350E+01  3.63524828E+01 -1.03793572E-01  1.01104723E+01
  41   41   21     Nb   41  --   6.34580861E+01  3.61988401E+01 -2.95231501E-02  1.01256391E+01
  42   42   21     Nb   41  --   6.33527810E+01  3.62238974E+01 -1.72585473E-02  1.01251089E+01
  43   43   22     Eu   63  --   9.53290011E+01  5.65564711E+01  7.77220414E-03  1.47698381E+01
  44   44   23     Eu   63  --   9.62220553E+01  6.19728684E+01  1.16539284E-01  1.47690271E+01
  45   45   22     Eu   63  --   9.53438325E+01  5.71774859E+01 -4.81051238E-01  1.47700001E+01
  46   46   23     Eu   63  --   9.61145768E+01  5.78328844E+01  4.31903847E-03  1.47685929E+01
  47   47   24     Eu   63  --   9.53822926E+01  5.46281400E+01 -5.91108003E-03  1.47677311E+01
  48   48   24     Eu   63  --   9.53598621E+01  5.55655183E+01 -6.50267931E-02  1.47677307E+01
------------------------------------------------------------------------------------------------
  Sum                            3.97411345E+03  9.76508169E+02 -1.08837661E-11  4.25999997E+02
```

The error bar is the root of the sum of the squares of the two changes in each element's mean. It covers the settings and the choice between these two functionals, and not the choice of how to divide space.

| Element | First run (e) | Lighter settings (e) | HSE06 (e) | ± |
| --- | --- | --- | --- | --- |
| Eu | +2.216 | +2.219 | +2.231 | 0.013 |
| Nb | +2.805 | +2.801 | +2.865 | 0.064 |
| Cr | +1.964 | +1.960 | +1.937 | 0.024 |
| O | -1.240 | -1.239 | -1.256 | 0.017 |

Hirshfeld's rule divides space otherwise. It shares the density at each point among the atoms in proportion to their free, neutral densities, and usually gives smaller charges. Here it was applied to the smooth valence density of the first run.

```
* Integrated atomic properties
# Integrable properties 1 to 4
# Id   cp   ncp   Name  Z   mult     Volume            Pop             Lap          electrons
  1    1    1      O    8   --   5.20581863E+01  8.44390004E+00 -2.57043853E+00  6.39429687E+00
  2    2    2      O    8   --   5.21371788E+01  8.36262027E+00 -2.56482599E+00  6.39782215E+00
  3    3    3      O    8   --   5.17844801E+01  8.37331813E+00 -2.56304251E+00  6.39963778E+00
  4    4    4      O    8   --   5.22003653E+01  8.40511944E+00 -2.56873045E+00  6.39593529E+00
  5    5    5      O    8   --   5.57218278E+01  8.36039554E+00 -2.38418695E+00  6.38172775E+00
  6    6    6      O    8   --   5.54750704E+01  8.36505278E+00 -2.38191816E+00  6.37873720E+00
  7    7    7      O    8   --   5.57058747E+01  8.40397974E+00 -2.38804538E+00  6.37904376E+00
  8    8    8      O    8   --   5.61104537E+01  8.40572283E+00 -2.38512829E+00  6.37717221E+00
  9    9    2      O    8   --   5.21371788E+01  8.36569168E+00 -2.56549926E+00  6.39782127E+00
  10   10   1      O    8   --   5.20581864E+01  8.38878591E+00 -2.56350203E+00  6.39430004E+00
  11   11   4      O    8   --   5.22003654E+01  8.39287142E+00 -2.56827512E+00  6.39593595E+00
  12   12   3      O    8   --   5.17844802E+01  8.34229173E+00 -2.55764426E+00  6.39963962E+00
  13   13   7      O    8   --   5.57058754E+01  8.40786545E+00 -2.38912474E+00  6.37904399E+00
  14   14   8      O    8   --   5.61104543E+01  8.44460100E+00 -2.38920289E+00  6.37717057E+00
  15   15   5      O    8   --   5.57218272E+01  8.35554893E+00 -2.38358984E+00  6.38172927E+00
  16   16   6      O    8   --   5.54750697E+01  8.35865343E+00 -2.38131046E+00  6.37873553E+00
  17   17   9      O    8   --   5.78219099E+01  8.37541802E+00 -2.34377535E+00  6.37957514E+00
  18   18   10     O    8   --   5.76752335E+01  8.34520067E+00 -2.30233192E+00  6.38019587E+00
  19   19   11     O    8   --   5.16404861E+01  8.36114812E+00 -2.56888886E+00  6.40064220E+00
  20   20   12     O    8   --   5.49693006E+01  8.33838376E+00 -2.35329520E+00  6.38575999E+00
  21   21   13     O    8   --   5.45272617E+01  8.35499161E+00 -2.21597751E+00  6.36651166E+00
  22   22   14     O    8   --   5.19753258E+01  8.36883640E+00 -2.58456417E+00  6.39722633E+00
  23   23   15     O    8   --   5.38723527E+01  8.33484991E+00 -2.28883811E+00  6.37027014E+00
  24   24   16     O    8   --   5.63490891E+01  8.42230133E+00 -2.34824484E+00  6.37174804E+00
  25   25   10     O    8   --   5.76752324E+01  8.32682416E+00 -2.29964496E+00  6.38019844E+00
  26   26   9      O    8   --   5.78219108E+01  8.34964292E+00 -2.33974677E+00  6.37957117E+00
  27   27   12     O    8   --   5.49693016E+01  8.33629402E+00 -2.35338062E+00  6.38575539E+00
  28   28   11     O    8   --   5.16404862E+01  8.37628205E+00 -2.57115354E+00  6.40064374E+00
  29   29   15     O    8   --   5.38723535E+01  8.33236313E+00 -2.28848966E+00  6.37024076E+00
  30   30   16     O    8   --   5.63490898E+01  8.40244625E+00 -2.34534329E+00  6.37176304E+00
  31   31   13     O    8   --   5.45272607E+01  8.35498815E+00 -2.21573872E+00  6.36652832E+00
  32   32   14     O    8   --   5.19753261E+01  8.34973171E+00 -2.58125842E+00  6.39720791E+00
  33   33   17     Cr   24  --   1.02685485E+02  2.34146309E+01  3.49245945E+00  1.33905883E+01
  34   34   17     Cr   24  --   1.02685485E+02  2.34121817E+01  3.49268328E+00  1.33905906E+01
  35   35   18     Nb   41  --   1.29801219E+02  3.85237064E+01  5.11550662E+00  1.21076461E+01
  36   36   18     Nb   41  --   1.29801219E+02  3.84636091E+01  5.11347870E+00  1.21076491E+01
  37   37   19     Nb   41  --   1.29474081E+02  3.97178162E+01  5.11973093E+00  1.21067876E+01
  38   38   19     Nb   41  --   1.29474081E+02  3.94803641E+01  5.11938081E+00  1.21067879E+01
  39   39   20     Nb   41  --   1.30466350E+02  3.85372780E+01  5.42390192E+00  1.21195142E+01
  40   40   20     Nb   41  --   1.30466349E+02  3.84835355E+01  5.42091460E+00  1.21194946E+01
  41   41   21     Nb   41  --   1.36133815E+02  3.88575455E+01  5.36497614E+00  1.21244557E+01
  42   42   21     Nb   41  --   1.36133814E+02  3.85609456E+01  5.36064144E+00  1.21244507E+01
  43   43   22     Eu   63  --   1.62408788E+02  6.06911252E+01  4.76444457E+00  1.63336795E+01
  44   44   23     Eu   63  --   1.64362236E+02  5.96063446E+01  4.75241224E+00  1.63279545E+01
  45   45   22     Eu   63  --   1.62408788E+02  6.80566190E+01  4.73125363E+00  1.63336688E+01
  46   46   23     Eu   63  --   1.64362236E+02  5.91597302E+01  4.75369106E+00  1.63281396E+01
  47   47   24     Eu   63  --   1.61700354E+02  6.20853589E+01  4.78542903E+00  1.63329085E+01
  48   48   24     Eu   63  --   1.61700354E+02  6.02538171E+01  4.79423236E+00  1.63331003E+01
------------------------------------------------------------------------------------------------
  Sum                            3.97411345E+03  9.95210729E+02 -7.84475596E-10  4.26000003E+02
```

critic2 took 10.1 s, reading the grids included, with 16 threads (AMD EPYC).

| Element | Valence | Mean N | Hirshfeld charge (e) | Bader charge (e) |
| --- | --- | --- | --- | --- |
| Eu | 17 | 16.332 | +0.668 | +2.216 |
| Nb | 13 | 12.115 | +0.885 | +2.805 |
| Cr | 14 | 13.391 | +0.609 | +1.964 |
| O | 6 | 6.385 | -0.385 | -1.240 |

The nominal charges are oxidation states that were assumed with the composition, and not calculated, so they need not be this structure's. Against them the mean Bader charges are Eu +2.22 for +3 (74%), Nb +2.81 for +5 (56%), Cr +1.96 for +3 (65%) and O -1.24 for -2 (62%).

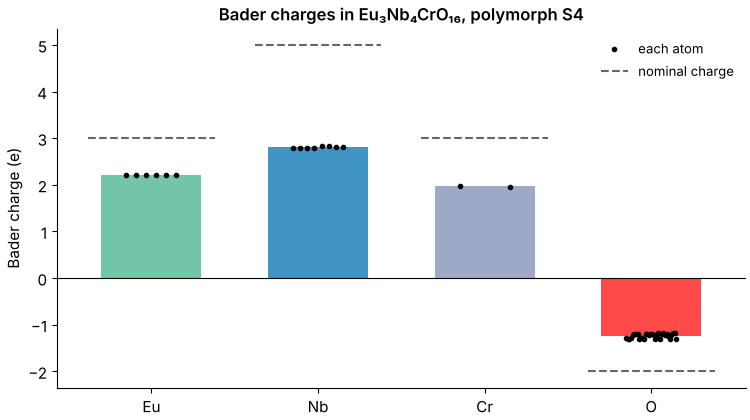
The Bader charge of each atom (dots) and each element's mean (bars), with the assumed nominal charges (dashed).

Neighbours are pairs with no third atom in the sphere that they span, and within 1.2 times either atom's nearest distance, with each distance scaled by the two covalent radii. A contact with under a fifth of the density of the densest one between the same elements is left out, as is one whose line dips twice. Along each pair's straight line the density of all electrons was interpolated, and its least value found. That lies close to the bond critical point of an unbent bond. It is low where closed shells touch, and higher where electrons are shared. Its place divides the distance into two radii.

| Pair | Distance (Å) | In the cell | Least density (e/Å³) | First radius (Å) | Second radius (Å) |
| --- | --- | --- | --- | --- | --- |
| Nb3–O16 | 1.827 | 2 | 1.287 | 0.97 | 0.86 |
| Nb4–O9 | 1.837 | 2 | 1.258 | 0.97 | 0.86 |
| Nb1–O7 | 1.851 | 2 | 1.220 | 0.98 | 0.87 |
| Nb2–O5 | 1.855 | 2 | 1.208 | 0.98 | 0.87 |
| Nb1–O8 | 1.859 | 2 | 1.198 | 0.99 | 0.87 |
| Nb2–O6 | 1.861 | 2 | 1.192 | 0.99 | 0.87 |
| Nb4–O13 | 1.908 | 2 | 1.044 | 1.01 | 0.90 |
| Nb3–O15 | 1.922 | 2 | 1.015 | 1.02 | 0.90 |
| Nb2–O2 | 1.967 | 2 | 0.931 | 1.02 | 0.94 |
| Nb1–O4 | 1.968 | 2 | 0.929 | 1.02 | 0.94 |
| Nb2–O1 | 1.972 | 2 | 0.924 | 1.03 | 0.95 |
| Nb1–O3 | 1.981 | 2 | 0.900 | 1.03 | 0.95 |
| Nb3–O12 | 1.993 | 2 | 0.872 | 1.04 | 0.96 |
| Nb4–O10 | 1.997 | 2 | 0.885 | 1.04 | 0.96 |
| Nb3–O11 | 2.001 | 2 | 0.848 | 1.04 | 0.96 |
| Nb4–O14 | 2.005 | 2 | 0.832 | 1.04 | 0.96 |
| Nb4–O14 | 2.082 | 2 | 0.691 | 1.08 | 1.00 |
| Nb3–O11 | 2.130 | 2 | 0.616 | 1.11 | 1.02 |
| Nb4–O10 | 2.207 | 2 | 0.502 | 1.15 | 1.06 |
| Nb3–O12 | 2.228 | 2 | 0.484 | 1.16 | 1.07 |
| Nb1–O4 | 2.258 | 2 | 0.450 | 1.15 | 1.11 |
| Nb2–O2 | 2.261 | 2 | 0.446 | 1.15 | 1.11 |
| Nb2–O1 | 2.269 | 2 | 0.439 | 1.16 | 1.11 |
| Nb1–O3 | 2.273 | 2 | 0.435 | 1.16 | 1.11 |
| Cr–O12 | 1.929 | 2 | 0.657 | 0.95 | 0.98 |
| Cr–O10 | 1.945 | 2 | 0.645 | 0.95 | 0.99 |
| Cr–O13 | 1.956 | 2 | 0.600 | 0.96 | 1.00 |
| Cr–O13 | 1.985 | 2 | 0.576 | 0.95 | 1.03 |
| Cr–O15 | 2.009 | 2 | 0.542 | 0.96 | 1.04 |
| Cr–O15 | 2.011 | 2 | 0.526 | 0.97 | 1.05 |
| Eu3–O6 | 2.322 | 2 | 0.423 | 1.23 | 1.09 |
| Eu2–O3 | 2.323 | 2 | 0.420 | 1.23 | 1.09 |
| Eu1–O5 | 2.341 | 2 | 0.408 | 1.24 | 1.10 |
| Eu2–O8 | 2.343 | 2 | 0.404 | 1.24 | 1.10 |
| Eu1–O7 | 2.344 | 2 | 0.403 | 1.24 | 1.10 |
| Eu3–O1 | 2.353 | 2 | 0.391 | 1.25 | 1.11 |
| Eu1–O4 | 2.357 | 2 | 0.389 | 1.25 | 1.11 |
| Eu1–O2 | 2.359 | 2 | 0.388 | 1.25 | 1.11 |
| Eu3–O11 | 2.368 | 2 | 0.384 | 1.26 | 1.11 |
| Eu2–O14 | 2.385 | 2 | 0.367 | 1.26 | 1.12 |
| Eu2–O9 | 2.393 | 2 | 0.365 | 1.27 | 1.12 |
| Eu3–O16 | 2.398 | 2 | 0.359 | 1.27 | 1.13 |
| Eu3–O6 | 2.401 | 2 | 0.345 | 1.27 | 1.13 |
| Eu3–O16 | 2.407 | 2 | 0.343 | 1.28 | 1.13 |
| Eu1–O7 | 2.412 | 2 | 0.337 | 1.28 | 1.13 |
| Eu1–O5 | 2.418 | 2 | 0.334 | 1.28 | 1.14 |
| Eu2–O3 | 2.423 | 2 | 0.337 | 1.28 | 1.14 |
| Eu2–O8 | 2.445 | 2 | 0.311 | 1.30 | 1.15 |
| Eu3–O1 | 2.463 | 2 | 0.306 | 1.31 | 1.16 |
| Eu2–O9 | 2.467 | 2 | 0.299 | 1.31 | 1.16 |
| Eu1–O2 | 2.479 | 2 | 0.297 | 1.31 | 1.17 |
| Eu1–O4 | 2.494 | 2 | 0.287 | 1.32 | 1.17 |
| Eu2–O14 | 2.515 | 2 | 0.277 | 1.33 | 1.18 |
| Eu3–O11 | 2.522 | 2 | 0.274 | 1.34 | 1.19 |

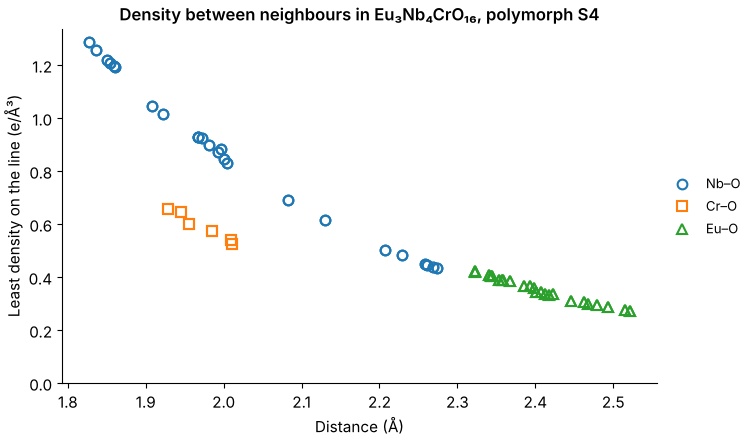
The least electron density on the straight line between each pair of neighbours, against their distance.

This is the density in e/Å³ along the densest contact of each pair of elements, against the share of the way from the first atom to the second.

| Share | Nb–O, 1.83 Å | Cr–O, 1.93 Å | Eu–O, 2.32 Å |
| --- | --- | --- | --- |
| 0.15 | 61.2 | 16.5 | 46.5 |
| 0.20 | 15.8 | 11.4 | 13.2 |
| 0.25 | 7.41 | 6.76 | 5.45 |
| 0.30 | 5.04 | 3.52 | 3.09 |
| 0.35 | 3.45 | 1.8 | 1.82 |
| 0.40 | 2.31 | 1.01 | 1.05 |
| 0.45 | 1.64 | 0.708 | 0.636 |
| 0.50 | 1.33 | 0.663 | 0.454 |
| 0.55 | 1.31 | 0.785 | 0.43 |
| 0.60 | 1.54 | 1.06 | 0.534 |
| 0.65 | 2.03 | 1.53 | 0.791 |
| 0.70 | 2.8 | 2.26 | 1.28 |
| 0.75 | 3.94 | 3.35 | 2.14 |
| 0.80 | 5.42 | 4.86 | 3.55 |
| 0.85 | 7.33 | 6.74 | 5.56 |

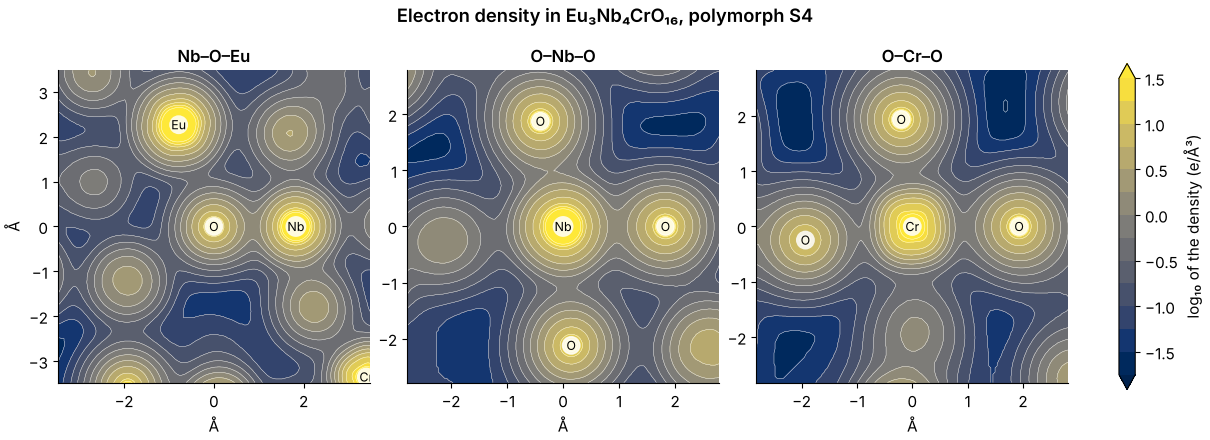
The density of all electrons in planes through Nb–O–Eu, O–Nb–O and O–Cr–O, with contours a quarter of a decade apart. Atoms within 0.35 Å of a plane are labelled.

The electron localisation function, ELF, is near 1 where electrons pair, 0.5 in a uniform gas, and near 0 between closed shells. It was found from the smooth valence orbitals, as the mean of the two spins', on a grid of 32×36×126 points, so it is only qualitative near a nucleus, and means nothing inside the cores. These are its values along the same lines.

| Share | Nb–O | Cr–O | Eu–O |
| --- | --- | --- | --- |
| 0.25 | 0.81 | 0.66 | 0.79 |
| 0.30 | 0.81 | 0.56 | 0.79 |
| 0.35 | 0.74 | 0.37 | 0.72 |
| 0.40 | 0.58 | 0.18 | 0.57 |
| 0.45 | 0.40 | 0.10 | 0.31 |
| 0.50 | 0.31 | 0.19 | 0.15 |
| 0.55 | 0.39 | 0.46 | 0.17 |
| 0.60 | 0.58 | 0.73 | 0.39 |
| 0.65 | 0.75 | 0.84 | 0.67 |
| 0.70 | 0.81 | 0.85 | 0.82 |
| 0.75 | 0.79 | 0.83 | 0.84 |

| Pair | Mean ELF where the density is least |
| --- | --- |
| Nb–O | 0.27 |
| Cr–O | 0.14 |
| Eu–O | 0.12 |

Its maxima above 0.6 that lie over 0.45 Å from every nucleus mark bonding pairs, lone pairs, or the closed outer shell of an anion or a cation. One this close to a heavy atom can lie inside its core. In a void with almost no density the function is unreliable. Those over 0.5 Å beyond the nearest atom's covalent radius aren't listed. This is the highest beside each site.

| Nearest site | ELF | Fractional position | Distance (Å) | Next nearest | Its distance (Å) |
| --- | --- | --- | --- | --- | --- |
| Nb2 | 0.89 | 0.344 0.056 0.595 | 0.53 | O6 | 1.70 |
| Nb1 | 0.89 | 0.562 0.417 0.317 | 0.58 | O3 | 1.66 |
| Nb3 | 0.88 | 0.469 0.056 0.817 | 0.55 | O11 | 1.62 |
| Nb4 | 0.88 | 0.562 0.250 0.079 | 0.57 | O14 | 1.62 |
| O9 | 0.86 | 0.250 0.556 0.143 | 0.61 | Eu2 | 1.94 |
| O11 | 0.86 | 0.594 0.750 0.762 | 0.58 | Eu3 | 1.84 |
| O16 | 0.86 | 0.500 0.389 0.762 | 0.61 | Eu3 | 1.85 |
| O10 | 0.86 | 0.531 0.972 0.016 | 0.57 | Nb4 | 1.78 |
| O8 | 0.86 | 0.781 0.111 0.254 | 0.59 | Eu2 | 1.95 |
| O12 | 0.86 | 0.312 0.889 0.881 | 0.61 | Nb3 | 1.66 |
| O14 | 0.86 | 0.344 0.194 0.151 | 0.59 | Eu2 | 1.85 |
| O7 | 0.86 | 0.031 0.222 0.397 | 0.59 | Eu1 | 1.94 |
| O1 | 0.86 | 0.562 0.944 0.667 | 0.57 | Eu3 | 1.87 |
| O13 | 0.86 | 0.031 0.528 0.984 | 0.58 | Cr | 1.38 |
| O15 | 0.86 | 0.125 0.306 0.913 | 0.61 | Cr | 1.42 |
| O4 | 0.86 | 0.438 0.806 0.413 | 0.57 | Eu1 | 1.91 |
| O5 | 0.86 | 0.375 0.278 0.516 | 0.59 | Eu1 | 1.90 |
| O3 | 0.86 | 0.375 0.500 0.246 | 0.59 | Eu2 | 1.87 |
| O2 | 0.86 | 0.500 0.639 0.500 | 0.58 | Eu1 | 1.92 |
| O6 | 0.86 | 0.656 0.306 0.651 | 0.57 | Eu3 | 1.95 |
| Eu1 | 0.84 | 0.219 0.556 0.437 | 0.66 | O4 | 1.91 |
| Eu2 | 0.84 | 0.188 0.361 0.222 | 0.65 | O3 | 1.77 |
| Eu3 | 0.83 | 0.250 0.500 0.706 | 0.69 | O6 | 1.82 |
| Cr | 0.79 | 0.438 0.694 0.944 | 0.49 | O12 | 1.71 |

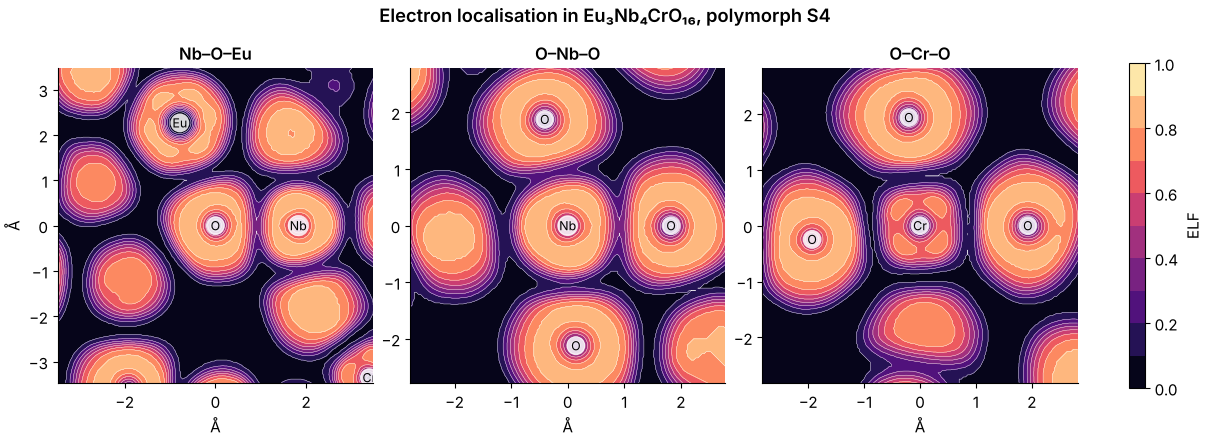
The electron localisation function of the valence electrons in planes through Nb–O–Eu, O–Nb–O and O–Cr–O. Atoms within 0.35 Å of a plane are labelled, and values inside their cores mean nothing. Any specks or ragged edges where the density is low are numerical noise.

VASP averages an electron's electrostatic energy in the smooth density over a small sphere round each nucleus. Between atoms of one element, a lower energy tends to bind the core electrons more tightly. It isn't a core level, which also feels exchange and correlation, and the true shape of the atom's own shells inside its sphere. So calculated core levels can split by more or less. These are VASP's values in eV, with the atoms in order of atomic number.

```
 average (electrostatic) potential at core
       1-117.4532       2-117.5848       3-117.6298       4-117.6685       5-117.4538
       6-117.3417       7-117.5827       8-117.4526       9-117.5848      10-117.4532
      11-117.6685      12-117.6298      13-117.5827      14-117.4526      15-117.4538
      16-117.3418      17-116.9489      18-116.5693      19-116.9369      20-116.5123
      21-116.8797      22-117.3110      23-116.8058      24-116.9123      25-116.5693
      26-116.9489      27-116.5123      28-116.9370      29-116.8062      30-116.9120
      31-116.8794      32-117.3114      33 -96.3291      34 -96.3290      35-109.8304
      36-109.8304      37-109.7134      38-109.7134      39-109.1257      40-109.1259
      41-109.1847      42-109.1846      43 -93.6967      44 -93.5565      45 -93.6968
      46 -93.5534      47 -93.3155      48 -93.3123
```

| Site | Energy at the core (eV) | Below the element's mean (eV) | Madelung potential of the Bader charges (V) | Of the nominal charges (V) |
| --- | --- | --- | --- | --- |
| Eu1 | -93.697 | +0.17 | -21.24 | -31.00 |
| Eu2 | -93.555 | +0.03 | -21.49 | -31.08 |
| Eu3 | -93.314 | -0.21 | -22.03 | -32.74 |
| Nb1 | -109.830 | +0.37 | -28.88 | -49.80 |
| Nb2 | -109.713 | +0.25 | -29.18 | -50.65 |
| Nb3 | -109.126 | -0.34 | -31.00 | -52.37 |
| Nb4 | -109.185 | -0.28 | -30.36 | -51.09 |
| Cr | -96.329 | 0.00 | -25.46 | -38.93 |
| O1 | -117.453 | +0.26 | +16.22 | +25.53 |
| O2 | -117.585 | +0.39 | +16.63 | +26.40 |
| O3 | -117.630 | +0.44 | +16.67 | +26.52 |
| O4 | -117.668 | +0.48 | +16.73 | +26.83 |
| O5 | -117.454 | +0.26 | +14.80 | +23.54 |
| O6 | -117.342 | +0.15 | +14.44 | +22.67 |
| O7 | -117.583 | +0.39 | +15.00 | +24.14 |
| O8 | -117.453 | +0.26 | +14.72 | +24.00 |
| O9 | -116.949 | -0.24 | +13.75 | +22.85 |
| O10 | -116.569 | -0.62 | +13.50 | +24.60 |
| O11 | -116.937 | -0.25 | +15.47 | +24.48 |
| O12 | -116.512 | -0.68 | +13.68 | +24.30 |
| O13 | -116.880 | -0.31 | +13.40 | +23.74 |
| O14 | -117.311 | +0.12 | +16.28 | +26.40 |
| O15 | -116.806 | -0.38 | +13.34 | +23.14 |
| O16 | -116.912 | -0.28 | +13.34 | +21.43 |

The Madelung potentials are Ewald sums over point charges at the other nuclei. A higher one binds electrons more tightly, but it leaves out the atom's own charge and the shapes of its neighbours, so it need not follow small shifts. Their energy, E = ½ Σ qV, is -17.18 eV per atom with the Bader charges and -45.87 with the nominal ones.

## Thermal expansion and heat capacity of polymorph S4

The phonons here are calculated in the learned interatomic potential that was used for the structure search.

A harmonic crystal doesn't expand. A real one does because its frequencies change with strain, so that straining it can lower the phonons' free energy at the cost of some elastic energy. Two routes are taken. The first expands to first order about the static structure, which gives every direction. The second finds the least of the free energy over several volumes, which also gives the bulk modulus against temperature, but it keeps the static shape of the cell at each volume. Neither includes the change of frequency that the phonons' own amplitudes bring.

### Polymorph S4

The structure (Cc, 48 atoms) was taken from DFT and relaxed again in the learned potential, since phonons need a structure at rest in the forces that are used. Its volume went from 12.269 to 12.195 Å³ per atom, a change of −0.6%, and the furthest that an atom moved within the cell was 0.049 Å. The conventional cell is then a = 40.132, b = 5.513 and c = 5.292 Å, with α = 90.0°, β = 90.9° and γ = 90.0°.

The force constants come from moving each of the 48 atoms of the primitive cell by ±0.02 Å along three axes, in a supercell of 576 atoms whose shortest repeat is 19.6 Å. On a mesh of 12×10×2 wave vectors, which avoids Γ, the frequencies reach 26.06 THz and average 11.21 THz. The lowest is 0.36 THz, so none is imaginary.

The mesh's modes are spread as follows, per atom of the crystal. Each mode is divided among the elements by their shares of its kinetic energy.

| Frequency (THz) | All | O | Cr | Nb | Eu |
| --- | --- | --- | --- | --- | --- |
| 0.00 to 0.87 | 0.0016 | 0.0003 | 0.0001 | 0.0005 | 0.0006 |
| 0.87 to 1.74 | 0.0144 | 0.0029 | 0.0005 | 0.0045 | 0.0065 |
| 1.74 to 2.61 | 0.0571 | 0.0089 | 0.0012 | 0.0166 | 0.0304 |
| 2.61 to 3.47 | 0.1604 | 0.0176 | 0.0035 | 0.0404 | 0.0990 |
| 3.47 to 4.34 | 0.1882 | 0.0225 | 0.0058 | 0.0534 | 0.1065 |
| 4.34 to 5.21 | 0.1498 | 0.0334 | 0.0064 | 0.0575 | 0.0526 |
| 5.21 to 6.08 | 0.1668 | 0.0679 | 0.0088 | 0.0557 | 0.0345 |
| 6.08 to 6.95 | 0.1689 | 0.0861 | 0.0081 | 0.0540 | 0.0207 |
| 6.95 to 7.82 | 0.1470 | 0.0960 | 0.0096 | 0.0364 | 0.0050 |
| 7.82 to 8.69 | 0.1972 | 0.1388 | 0.0098 | 0.0423 | 0.0064 |
| 8.69 to 9.56 | 0.1748 | 0.1325 | 0.0104 | 0.0278 | 0.0042 |
| 9.56 to 10.42 | 0.1443 | 0.1140 | 0.0128 | 0.0156 | 0.0019 |
| 10.42 to 11.29 | 0.1340 | 0.1073 | 0.0127 | 0.0122 | 0.0017 |
| 11.29 to 12.16 | 0.1408 | 0.1153 | 0.0156 | 0.0086 | 0.0013 |
| 12.16 to 13.03 | 0.1115 | 0.0989 | 0.0067 | 0.0050 | 0.0008 |
| 13.03 to 13.90 | 0.1194 | 0.1083 | 0.0050 | 0.0055 | 0.0006 |
| 13.90 to 14.77 | 0.1069 | 0.1001 | 0.0026 | 0.0039 | 0.0004 |
| 14.77 to 15.64 | 0.1092 | 0.1033 | 0.0014 | 0.0043 | 0.0002 |
| 15.64 to 16.51 | 0.0283 | 0.0252 | 0.0002 | 0.0028 | 0.0001 |
| 16.51 to 17.37 | 0.0780 | 0.0711 | 0.0010 | 0.0057 | 0.0001 |
| 17.37 to 18.24 | 0.0731 | 0.0664 | 0.0005 | 0.0060 | 0.0002 |
| 18.24 to 19.11 | 0.1148 | 0.1056 | 0.0004 | 0.0085 | 0.0002 |
| 19.11 to 19.98 | 0.0936 | 0.0841 | 0.0003 | 0.0090 | 0.0002 |
| 19.98 to 20.85 | 0.0450 | 0.0401 | 0.0001 | 0.0045 | 0.0002 |
| 20.85 to 21.72 | 0.0436 | 0.0389 | 0.0003 | 0.0042 | 0.0002 |
| 21.72 to 22.59 | 0.0288 | 0.0256 | 0.0002 | 0.0029 | 0.0001 |
| 22.59 to 23.46 | 0.0234 | 0.0211 | 0.0002 | 0.0021 | 0.0001 |
| 23.46 to 24.32 | 0.0948 | 0.0897 | 0.0002 | 0.0047 | 0.0001 |
| 24.32 to 25.19 | 0.0637 | 0.0593 | 0.0003 | 0.0039 | 0.0001 |
| 25.19 to 26.06 | 0.0205 | 0.0187 | 0.0002 | 0.0016 | 0.0000 |

#### Heat capacity and entropy

With x = hν/kT, a mode adds k·x²eˣ/(eˣ − 1)² to the heat capacity, k[x/(eˣ − 1) − ln(1 − e⁻ˣ)] to the entropy, and hν/2 + kT ln(1 − e⁻ˣ) to the free energy. These are averaged over the mesh, and given per atom. The mean square frequency is 164.28 THz², which corresponds to a Debye temperature of (h/k)·√(5⟨ν²⟩/3) = 794 K.

| T (K) | Free energy (meV) | Energy (meV) | Entropy (k) | Cv (k) | Cv (J/(g K)) |
| --- | --- | --- | --- | --- | --- |
| 0 | 69.54 | 69.54 | 0.0000 | 0.0000 | 0.0000 |
| 30 | 69.52 | 69.59 | 0.0262 | 0.0836 | 0.0147 |
| 40 | 69.48 | 69.70 | 0.0622 | 0.1751 | 0.0308 |
| 50 | 69.41 | 69.89 | 0.1127 | 0.2834 | 0.0498 |
| 75 | 68.99 | 70.82 | 0.2830 | 0.5795 | 0.1018 |
| 100 | 68.16 | 72.39 | 0.4903 | 0.8726 | 0.1533 |
| 125 | 66.87 | 74.56 | 0.7144 | 1.1415 | 0.2006 |
| 150 | 65.08 | 77.28 | 0.9441 | 1.3801 | 0.2425 |
| 200 | 60.03 | 84.10 | 1.3968 | 1.7668 | 0.3105 |
| 250 | 53.08 | 92.36 | 1.8233 | 2.0509 | 0.3604 |
| 300 | 44.37 | 101.67 | 2.2165 | 2.2578 | 0.3968 |
| 350 | 34.03 | 111.74 | 2.5765 | 2.4093 | 0.4234 |
| 400 | 22.21 | 122.37 | 2.9059 | 2.5216 | 0.4431 |
| 450 | 9.03 | 133.43 | 3.2080 | 2.6064 | 0.4580 |
| 500 | −5.40 | 144.81 | 3.4862 | 2.6714 | 0.4695 |
| 600 | −37.63 | 168.25 | 3.9819 | 2.7623 | 0.4854 |
| 700 | −73.84 | 192.32 | 4.4124 | 2.8208 | 0.4957 |
| 800 | −113.53 | 216.81 | 4.7918 | 2.8605 | 0.5027 |
| 900 | −156.31 | 241.59 | 5.1305 | 2.8885 | 0.5076 |
| 1000 | −201.86 | 266.57 | 5.4359 | 2.9089 | 0.5112 |

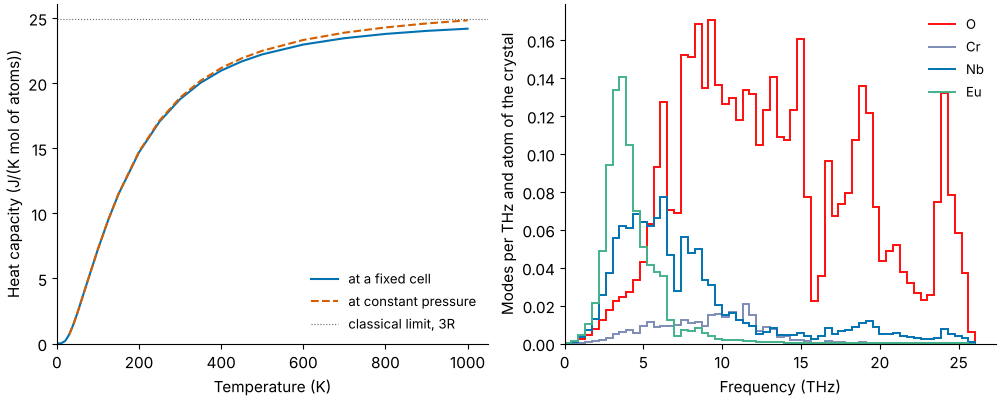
The lattice's heat capacity in S4 (left), and the density of the phonons from which it comes, divided among the elements by their shares of each mode's kinetic energy (right).

#### Stiffness

The cell was strained by ±0.6% in each of the six Voigt directions, with shears as engineering strains, and its atoms were relaxed each time. x, y and z are the Cartesian axes in which the conventional cell's unit vectors are a = (−1.000, 0.000, −0.002), b = (0.000, 1.000, 0.000), c = (0.018, 0.000, −1.000). Stresses are in GPa, and positive in tension.

| Strain | xx | yy | zz | yz | xz | xy | Energy (meV/atom) | Largest shift (Å) |
| --- | --- | --- | --- | --- | --- | --- | --- | --- |
| +xx | 1.835 | 0.699 | 0.772 | 0.000 | −0.040 | 0.000 | 0.424 | 0.007 |
| −xx | −1.863 | −0.732 | −0.804 | 0.000 | 0.042 | 0.000 | 0.428 | 0.008 |
| +yy | 0.698 | 1.326 | 0.624 | 0.000 | 0.017 | 0.000 | 0.309 | 0.012 |
| −yy | −0.733 | −1.386 | −0.644 | 0.000 | −0.015 | 0.000 | 0.318 | 0.012 |
| +zz | 0.774 | 0.625 | 1.689 | 0.000 | −0.037 | 0.000 | 0.391 | 0.014 |
| −zz | −0.802 | −0.643 | −1.725 | 0.000 | 0.043 | 0.000 | 0.396 | 0.014 |
| +yz | −0.002 | −0.002 | −0.003 | 0.482 | 0.001 | 0.027 | 0.114 | 0.005 |
| −yz | −0.002 | −0.002 | −0.003 | −0.482 | 0.001 | −0.027 | 0.114 | 0.005 |
| +xz | −0.046 | 0.017 | −0.045 | 0.000 | 0.454 | 0.000 | 0.107 | 0.009 |
| −xz | 0.037 | −0.015 | 0.034 | 0.000 | −0.449 | 0.000 | 0.107 | 0.009 |
| +xy | −0.008 | −0.006 | −0.003 | 0.027 | 0.000 | 0.441 | 0.105 | 0.008 |
| −xy | −0.008 | −0.006 | −0.003 | −0.027 | 0.000 | −0.441 | 0.105 | 0.008 |

Each column of the stiffness is the difference between two such stresses over 0.012. So C₁₁ = (1.835 − (−1.863))/0.012 = 308.1 GPa. Making the matrix symmetric and giving it the relaxed structure's symmetry changes no entry by more than 0.1 GPa.

| C (GPa) | xx | yy | zz | yz | xz | xy |
| --- | --- | --- | --- | --- | --- | --- |
| xx | 308.1 | 119.3 | 131.3 | 0.0 | −6.9 | 0.0 |
| yy | 119.3 | 226.1 | 105.7 | 0.0 | 2.7 | 0.0 |
| zz | 131.3 | 105.7 | 284.5 | 0.0 | −6.6 | 0.0 |
| yz | 0.0 | 0.0 | 0.0 | 80.4 | 0.0 | 4.5 |
| xz | −6.9 | 2.7 | −6.6 | 0.0 | 75.3 | 0.0 |
| xy | 0.0 | 0.0 | 0.0 | 4.5 | 0.0 | 73.5 |

Its least eigenvalue is 71.3 GPa, so it resists every strain. Its inverse is the compliance S, and one over the sum of S's upper left nine entries is the static bulk modulus under even pressure, 165.5 GPa.

#### Grüneisen parameters

The force constants were calculated again in each of the twelve strained cells. A mode with eigenvector e and angular frequency ω then has γᵢ = −⟨e|∂D/∂εᵢ|e⟩/(2ω²) = −∂ln ω/∂εᵢ, where D is the dynamical matrix, and its volume parameter is the mean of γ along x, y and z. The optical modes at Γ are these. Each tensor is given the relaxed structure's symmetry, since a supercell can have less. Modes within 0.005 THz share their mean. No separate long-range electric term is added to the phonons, so the splitting of longitudinal from transverse optical modes is missing at Γ and rough near it.

| Mode | THz | Mostly | γ xx | γ yy | γ zz | γ volume |
| --- | --- | --- | --- | --- | --- | --- |
| 4 | 1.56 | Eu 51% | 1.15 | −0.64 | 1.97 | 0.83 |
| 5 | 1.58 | Eu 51% | 2.51 | 2.01 | 0.90 | 1.81 |
| 6 | 1.67 | Eu 42% | 2.50 | 2.22 | 0.53 | 1.75 |
| 7 | 1.69 | Eu 42% | 1.31 | −1.14 | 2.29 | 0.82 |
| 8 | 2.78 | Eu 52% | 2.91 | 2.17 | 1.21 | 2.10 |
| 9 | 2.88 | Eu 40% | 1.40 | −0.36 | 1.83 | 0.96 |
| 10 | 3.17 | Eu 52% | 1.01 | 1.13 | 1.03 | 1.06 |
| 11 | 3.47 | Nb 34% | 1.35 | 1.48 | 1.16 | 1.33 |
| 12 | 3.51 | Eu 48% | 2.07 | 2.89 | 1.07 | 2.01 |
| 13 | 3.54 | Eu 58% | 2.21 | 3.42 | 1.01 | 2.21 |
| 14 | 3.65 | Nb 57% | 2.36 | 2.74 | 1.56 | 2.22 |
| 15 | 3.66 | Eu 83% | 2.13 | 2.44 | 1.35 | 1.97 |
| 16 | 3.83 | Eu 70% | 2.26 | 1.97 | 1.53 | 1.92 |
| 17 | 3.90 | Eu 58% | 1.58 | 3.53 | 2.26 | 2.46 |
| 18 | 4.09 | Eu 61% | 1.61 | 3.04 | 2.05 | 2.23 |
| 19 | 4.12 | Eu 74% | 1.44 | 2.01 | 1.61 | 1.69 |
| 20 | 4.29 | Eu 52% | 1.87 | 1.51 | 1.56 | 1.65 |
| 21 | 4.32 | Nb 46% | 1.72 | 1.40 | 1.67 | 1.60 |
| 22 | 4.41 | Eu 65% | 2.10 | 3.15 | 1.08 | 2.11 |
| 23 | 4.47 | Eu 53% | 1.31 | 1.19 | 1.64 | 1.38 |
| 24 | 4.78 | Eu 66% | 1.44 | 1.01 | 1.52 | 1.32 |
| 25 | 4.89 | Nb 46% | 2.54 | 2.25 | 1.81 | 2.20 |
| 26 | 4.90 | Eu 62% | 1.14 | 0.40 | 1.46 | 1.00 |
| 27 | 4.99 | Eu 46% | 1.71 | 0.89 | 0.94 | 1.18 |
| 28 | 5.18 | Nb 45% | 1.45 | 0.76 | 1.79 | 1.33 |
| 29 | 5.31 | Nb 71% | 2.47 | 1.83 | 2.59 | 2.30 |
| 30 | 5.39 | Eu 43% | 1.28 | 1.38 | 1.11 | 1.26 |
| 31 | 5.46 | Nb 46% | 1.88 | 1.34 | 1.59 | 1.60 |
| 32 | 5.47 | O 48% | 0.73 | −0.32 | 0.55 | 0.32 |
| 33 | 5.48 | Nb 47% | 0.47 | 0.07 | 1.46 | 0.66 |
| 34 | 5.65 | O 55% | 1.29 | 1.02 | 1.25 | 1.19 |
| 35 | 5.78 | O 49% | 1.83 | 2.01 | 1.70 | 1.84 |
| 36 | 5.87 | O 41% | 1.26 | 0.90 | 1.08 | 1.08 |
| 37 | 6.04 | O 63% | 1.49 | 1.07 | 0.93 | 1.16 |
| 38 | 6.05 | O 56% | 1.49 | 1.07 | 0.93 | 1.16 |
| 39 | 6.16 | O 59% | 1.75 | 0.89 | 1.06 | 1.23 |
| 40 | 6.21 | O 60% | −0.19 | −1.52 | −0.42 | −0.71 |
| 41 | 6.26 | O 65% | 1.72 | 0.70 | 1.39 | 1.27 |
| 42 | 6.30 | O 47% | 0.50 | −0.09 | 0.79 | 0.40 |
| 43 | 6.31 | O 46% | 0.91 | 1.84 | 0.32 | 1.02 |
| 44 | 6.48 | O 45% | 0.55 | 0.65 | 0.51 | 0.57 |
| 45 | 6.64 | O 64% | 0.15 | −1.03 | −0.43 | −0.44 |
| 46 | 6.90 | O 69% | 0.96 | 1.79 | 0.29 | 1.01 |
| 47 | 7.50 | O 83% | 2.01 | 2.90 | 1.84 | 2.25 |
| 48 | 7.55 | O 39% | 0.21 | 0.50 | 0.49 | 0.40 |
| 49 | 7.65 | O 75% | 1.00 | 0.58 | 0.49 | 0.69 |
| 50 | 7.69 | O 69% | 1.13 | 1.83 | 0.78 | 1.25 |
| 51 | 7.70 | O 62% | 0.12 | 0.05 | 0.92 | 0.36 |
| 52 | 7.79 | O 85% | 2.13 | 1.95 | 1.47 | 1.85 |
| 53 | 7.89 | O 86% | 0.28 | −0.15 | 1.21 | 0.45 |
| 54 | 7.95 | O 85% | 1.04 | 0.64 | 1.41 | 1.03 |
| 55 | 7.95 | O 89% | 1.04 | 0.64 | 1.41 | 1.03 |
| 56 | 8.17 | O 68% | 1.47 | 1.78 | 1.30 | 1.52 |
| 57 | 8.33 | O 85% | 2.24 | 0.98 | 1.80 | 1.67 |
| 58 | 8.40 | O 63% | 1.45 | 1.73 | 1.24 | 1.48 |
| 59 | 8.42 | O 71% | 0.19 | −0.14 | 0.04 | 0.03 |
| 60 | 8.44 | Nb 42% | 1.11 | 0.75 | 1.01 | 0.96 |
| 61 | 8.53 | O 72% | 2.04 | 1.57 | 1.73 | 1.78 |
| 62 | 8.56 | O 56% | 1.71 | 0.75 | 1.85 | 1.44 |
| 63 | 8.67 | O 58% | 1.53 | 2.12 | 1.00 | 1.55 |
| 64 | 8.80 | O 79% | 0.33 | 0.67 | 0.95 | 0.65 |
| 65 | 9.09 | Nb 54% | 1.16 | 0.53 | 1.80 | 1.16 |
| 66 | 9.12 | O 48% | 1.73 | 1.18 | 1.67 | 1.53 |
| 67 | 9.28 | O 54% | 0.90 | 0.64 | 1.21 | 0.91 |
| 68 | 9.38 | O 50% | 0.80 | 0.50 | 1.15 | 0.82 |
| 69 | 9.49 | O 85% | 0.95 | 0.66 | 1.04 | 0.88 |
| 70 | 9.50 | O 68% | 0.46 | 0.58 | 1.52 | 0.85 |
| 71 | 9.69 | O 65% | 0.65 | 0.65 | 1.25 | 0.85 |
| 72 | 9.73 | O 93% | 1.32 | 0.82 | 1.54 | 1.23 |
| 73 | 9.85 | O 57% | 0.96 | 0.83 | 1.05 | 0.94 |
| 74 | 10.40 | O 95% | 1.36 | 2.08 | 1.36 | 1.60 |
| 75 | 10.54 | O 75% | 1.09 | 0.76 | 1.80 | 1.22 |
| 76 | 10.56 | O 77% | 1.06 | 1.42 | 1.28 | 1.25 |
| 77 | 10.63 | O 90% | 0.28 | 0.20 | 1.89 | 0.79 |
| 78 | 10.64 | O 75% | 1.19 | 1.38 | 1.25 | 1.27 |
| 79 | 10.84 | O 91% | 1.28 | 1.31 | 2.09 | 1.56 |
| 80 | 11.00 | O 77% | 0.67 | 0.68 | 0.71 | 0.68 |
| 81 | 11.06 | O 77% | 1.30 | 0.77 | 1.58 | 1.22 |
| 82 | 11.34 | O 78% | 1.21 | 0.88 | 1.36 | 1.15 |
| 83 | 11.55 | O 52% | 1.39 | 0.67 | 0.96 | 1.01 |
| 84 | 11.78 | O 85% | 1.33 | 1.24 | 1.81 | 1.46 |
| 85 | 11.89 | O 83% | 1.46 | 1.21 | 1.79 | 1.49 |
| 86 | 11.90 | O 79% | 0.92 | 0.48 | 1.06 | 0.82 |
| 87 | 12.01 | O 94% | 0.93 | 0.29 | 1.37 | 0.86 |
| 88 | 12.04 | O 95% | 1.02 | 0.29 | 1.39 | 0.90 |
| 89 | 12.09 | O 81% | 1.60 | 1.29 | 1.82 | 1.57 |
| 90 | 12.21 | O 85% | 2.45 | 1.71 | 2.44 | 2.20 |
| 91 | 12.43 | O 92% | 1.11 | 1.18 | 1.32 | 1.21 |
| 92 | 12.44 | O 93% | 0.91 | 1.63 | 1.78 | 1.44 |
| 93 | 12.57 | O 93% | 1.05 | 1.21 | 1.35 | 1.20 |
| 94 | 12.60 | O 84% | 1.89 | 1.42 | 1.78 | 1.70 |
| 95 | 12.92 | O 89% | 1.40 | 1.28 | 1.69 | 1.46 |
| 96 | 13.08 | O 95% | 0.96 | 1.75 | 1.63 | 1.45 |
| 97 | 13.36 | O 94% | 0.96 | 1.36 | 1.54 | 1.29 |
| 98 | 13.47 | O 81% | 0.72 | 0.99 | 0.94 | 0.88 |
| 99 | 14.02 | O 93% | 1.30 | 1.33 | 1.13 | 1.25 |
| 100 | 14.14 | O 83% | 0.95 | 0.96 | 1.27 | 1.06 |
| 101 | 14.14 | O 96% | 0.95 | 0.96 | 1.27 | 1.06 |
| 102 | 14.52 | O 99% | 0.85 | 0.38 | 0.92 | 0.72 |
| 103 | 14.57 | O 95% | 1.10 | 1.56 | 1.68 | 1.45 |
| 104 | 14.60 | O 97% | 0.70 | 1.20 | 1.53 | 1.14 |
| 105 | 14.65 | O 99% | 0.89 | 0.33 | 0.89 | 0.71 |
| 106 | 14.85 | O 96% | 0.56 | 0.76 | 1.09 | 0.80 |
| 107 | 15.18 | O 94% | 1.01 | 1.03 | 1.65 | 1.23 |
| 108 | 15.23 | O 97% | 0.53 | 0.88 | 1.13 | 0.84 |
| 109 | 15.53 | O 95% | 0.98 | 0.93 | 1.25 | 1.05 |
| 110 | 15.61 | O 86% | 1.12 | 0.85 | 1.79 | 1.25 |
| 111 | 15.65 | O 97% | 1.09 | 1.19 | 1.30 | 1.20 |
| 112 | 16.31 | O 88% | 1.06 | 0.66 | 1.62 | 1.11 |
| 113 | 16.64 | O 90% | 1.53 | 1.08 | 1.51 | 1.38 |
| 114 | 16.79 | O 94% | 0.74 | 0.91 | 1.44 | 1.03 |
| 115 | 17.29 | O 92% | 1.07 | 0.78 | 1.17 | 1.01 |
| 116 | 17.36 | O 91% | 1.35 | 1.03 | 1.24 | 1.21 |
| 117 | 17.37 | O 92% | 1.10 | 0.65 | 1.16 | 0.97 |
| 118 | 17.72 | O 95% | 1.22 | 0.82 | 1.74 | 1.26 |
| 119 | 17.94 | O 94% | 1.34 | 0.86 | 1.51 | 1.24 |
| 120 | 18.10 | O 94% | 1.27 | 0.79 | 1.26 | 1.11 |
| 121 | 18.55 | O 95% | 1.24 | 0.50 | 1.54 | 1.09 |
| 122 | 18.67 | O 92% | 1.37 | 0.83 | 1.09 | 1.10 |
| 123 | 18.85 | O 95% | 1.46 | 0.72 | 1.47 | 1.22 |
| 124 | 18.94 | O 92% | 1.63 | 1.00 | 1.04 | 1.22 |
| 125 | 18.96 | O 95% | 1.65 | 0.87 | 1.36 | 1.29 |
| 126 | 19.11 | O 92% | 1.51 | 0.73 | 1.13 | 1.13 |
| 127 | 19.29 | O 94% | 1.81 | 0.93 | 1.30 | 1.34 |
| 128 | 19.36 | O 92% | 1.46 | 0.76 | 1.05 | 1.09 |
| 129 | 19.53 | O 88% | 1.27 | 1.00 | 0.84 | 1.04 |
| 130 | 19.93 | O 85% | 1.16 | 0.95 | 0.81 | 0.97 |
| 131 | 19.95 | O 87% | 1.36 | 0.96 | 0.57 | 0.96 |
| 132 | 20.06 | O 89% | 1.51 | 1.13 | 0.72 | 1.12 |
| 133 | 20.71 | O 91% | 1.57 | 1.09 | 0.95 | 1.20 |
| 134 | 23.50 | O 99% | 0.99 | 0.72 | 0.76 | 0.82 |
| 135 | 23.66 | O 99% | 0.93 | 0.69 | 0.66 | 0.76 |
| 136 | 23.88 | O 99% | 0.96 | 0.71 | 0.62 | 0.76 |
| 137 | 23.96 | O 94% | 0.81 | 0.53 | 0.52 | 0.62 |
| 138 | 24.11 | O 93% | 0.88 | 0.51 | 0.49 | 0.63 |
| 139 | 24.37 | O 89% | 1.00 | 0.72 | 0.68 | 0.80 |
| 140 | 24.48 | O 99% | 1.30 | 0.96 | 0.84 | 1.03 |
| 141 | 24.62 | O 92% | 1.07 | 0.72 | 0.68 | 0.83 |
| 142 | 25.07 | O 81% | 0.80 | 0.73 | 0.66 | 0.73 |
| 143 | 25.26 | O 81% | 0.74 | 0.74 | 0.65 | 0.71 |
| 144 | 25.76 | O 86% | 1.33 | 1.02 | 0.89 | 1.08 |

Over the whole mesh, with the branches numbered by frequency at each wave vector:

| Branch | Range (THz) | Mean γ | Its standard deviation | Heat capacity at 300 K (k) | Mostly |
| --- | --- | --- | --- | --- | --- |
| 1 | 0.36 to 2.81 | 1.40 | 0.38 | 0.990 | Eu 57% |
| 2 | 0.52 to 2.84 | 1.36 | 0.40 | 0.989 | Eu 57% |
| 3 | 1.05 to 2.96 | 1.16 | 0.33 | 0.988 | Eu 57% |
| 4 | 1.16 to 3.03 | 1.21 | 0.27 | 0.987 | Eu 57% |
| 5 | 1.30 to 3.08 | 1.14 | 0.33 | 0.985 | Eu 60% |
| 6 | 1.87 to 3.15 | 1.20 | 0.30 | 0.984 | Eu 59% |
| 7 | 2.00 to 3.21 | 1.30 | 0.27 | 0.982 | Eu 62% |
| 8 | 2.42 to 3.31 | 1.35 | 0.29 | 0.980 | Eu 58% |
| 9 | 2.70 to 3.36 | 1.42 | 0.25 | 0.978 | Eu 57% |
| 10 | 2.88 to 3.45 | 1.40 | 0.21 | 0.977 | Eu 58% |
| 11 | 3.26 to 3.53 | 1.52 | 0.28 | 0.976 | Eu 62% |
| 12 | 3.32 to 3.63 | 1.50 | 0.24 | 0.974 | Eu 64% |
| 13 | 3.43 to 3.69 | 1.45 | 0.23 | 0.973 | Eu 61% |
| 14 | 3.48 to 3.79 | 1.44 | 0.29 | 0.972 | Eu 59% |
| 15 | 3.59 to 3.91 | 1.45 | 0.26 | 0.970 | Eu 60% |
| 16 | 3.69 to 3.97 | 1.49 | 0.38 | 0.969 | Eu 58% |
| 17 | 3.81 to 4.07 | 1.46 | 0.30 | 0.967 | Eu 54% |
| 18 | 3.95 to 4.20 | 1.43 | 0.28 | 0.966 | Eu 57% |
| 19 | 4.02 to 4.30 | 1.33 | 0.30 | 0.964 | Eu 49% |
| 20 | 4.14 to 4.43 | 1.34 | 0.22 | 0.962 | Eu 48% |
| 21 | 4.23 to 4.57 | 1.41 | 0.18 | 0.960 | Eu 43% |
| 22 | 4.31 to 4.64 | 1.42 | 0.18 | 0.958 | Eu 40% |
| 23 | 4.45 to 4.73 | 1.44 | 0.16 | 0.956 | Eu 39% |
| 24 | 4.52 to 4.86 | 1.46 | 0.18 | 0.954 | Eu 39% |
| 25 | 4.71 to 5.02 | 1.27 | 0.22 | 0.951 | Nb 42% |
| 26 | 4.85 to 5.08 | 1.21 | 0.21 | 0.949 | Nb 40% |
| 27 | 4.93 to 5.35 | 1.13 | 0.26 | 0.946 | Nb 36% |
| 28 | 5.00 to 5.43 | 1.04 | 0.30 | 0.944 | Nb 35% |
| 29 | 5.13 to 5.66 | 1.13 | 0.24 | 0.941 | Nb 36% |
| 30 | 5.18 to 5.73 | 1.16 | 0.29 | 0.939 | O 34% |
| 31 | 5.30 to 5.87 | 1.04 | 0.34 | 0.936 | O 41% |
| 32 | 5.39 to 5.96 | 1.02 | 0.32 | 0.934 | O 44% |
| 33 | 5.55 to 6.13 | 1.33 | 0.64 | 0.931 | O 44% |
| 34 | 5.66 to 6.17 | 1.36 | 0.54 | 0.929 | O 43% |
| 35 | 5.71 to 6.32 | 1.35 | 0.47 | 0.927 | O 47% |
| 36 | 5.83 to 6.43 | 1.26 | 0.45 | 0.924 | O 48% |
| 37 | 5.92 to 6.49 | 1.25 | 0.35 | 0.922 | O 49% |
| 38 | 5.99 to 6.53 | 1.16 | 0.39 | 0.921 | O 51% |
| 39 | 6.12 to 6.59 | 1.08 | 0.30 | 0.919 | O 53% |
| 40 | 6.20 to 6.65 | 1.06 | 0.27 | 0.917 | O 51% |
| 41 | 6.27 to 6.79 | 1.17 | 0.27 | 0.915 | O 53% |
| 42 | 6.34 to 6.84 | 1.00 | 0.35 | 0.913 | O 52% |
| 43 | 6.41 to 7.09 | 0.69 | 0.21 | 0.908 | O 52% |
| 44 | 6.49 to 7.16 | 0.59 | 0.20 | 0.904 | O 55% |
| 45 | 6.71 to 7.37 | 0.57 | 0.16 | 0.899 | O 63% |
| 46 | 6.89 to 7.57 | 0.57 | 0.29 | 0.893 | O 65% |
| 47 | 7.31 to 7.67 | 0.69 | 0.37 | 0.889 | O 68% |
| 48 | 7.44 to 7.78 | 0.72 | 0.33 | 0.886 | O 69% |
| 49 | 7.52 to 7.81 | 0.83 | 0.31 | 0.884 | O 66% |
| 50 | 7.54 to 7.88 | 0.94 | 0.29 | 0.882 | O 66% |
| 51 | 7.61 to 7.94 | 0.91 | 0.34 | 0.880 | O 66% |
| 52 | 7.70 to 8.04 | 0.95 | 0.34 | 0.877 | O 66% |
| 53 | 7.82 to 8.10 | 0.75 | 0.21 | 0.875 | O 69% |
| 54 | 7.90 to 8.23 | 0.78 | 0.29 | 0.872 | O 71% |
| 55 | 7.99 to 8.36 | 1.24 | 0.30 | 0.868 | O 69% |
| 56 | 8.15 to 8.44 | 1.17 | 0.32 | 0.866 | O 70% |
| 57 | 8.24 to 8.52 | 1.18 | 0.33 | 0.863 | O 67% |
| 58 | 8.28 to 8.63 | 1.42 | 0.41 | 0.860 | O 74% |
| 59 | 8.35 to 8.69 | 1.37 | 0.30 | 0.858 | O 76% |
| 60 | 8.44 to 8.76 | 1.21 | 0.40 | 0.855 | O 72% |
| 61 | 8.52 to 8.89 | 1.23 | 0.30 | 0.852 | O 71% |
| 62 | 8.59 to 9.04 | 1.34 | 0.23 | 0.849 | O 75% |
| 63 | 8.67 to 9.20 | 1.47 | 0.31 | 0.845 | O 77% |
| 64 | 8.79 to 9.26 | 1.27 | 0.35 | 0.842 | O 78% |
| 65 | 9.06 to 9.30 | 1.35 | 0.25 | 0.838 | O 74% |
| 66 | 9.15 to 9.45 | 1.33 | 0.30 | 0.835 | O 75% |
| 67 | 9.22 to 9.55 | 1.28 | 0.30 | 0.832 | O 76% |
| 68 | 9.30 to 9.59 | 1.25 | 0.30 | 0.829 | O 77% |
| 69 | 9.40 to 9.70 | 1.29 | 0.29 | 0.826 | O 81% |
| 70 | 9.56 to 9.83 | 1.27 | 0.26 | 0.822 | O 83% |
| 71 | 9.65 to 9.98 | 1.16 | 0.16 | 0.818 | O 77% |
| 72 | 9.75 to 10.05 | 1.13 | 0.14 | 0.815 | O 73% |
| 73 | 9.84 to 10.22 | 1.22 | 0.19 | 0.810 | O 78% |
| 74 | 10.04 to 10.41 | 1.39 | 0.19 | 0.805 | O 84% |
| 75 | 10.13 to 10.52 | 1.27 | 0.13 | 0.800 | O 79% |
| 76 | 10.22 to 10.59 | 1.27 | 0.14 | 0.797 | O 77% |
| 77 | 10.31 to 10.79 | 1.40 | 0.18 | 0.792 | O 80% |
| 78 | 10.44 to 10.84 | 1.33 | 0.17 | 0.789 | O 78% |
| 79 | 10.73 to 10.93 | 1.20 | 0.18 | 0.783 | O 78% |
| 80 | 10.83 to 11.11 | 1.25 | 0.17 | 0.778 | O 81% |
| 81 | 10.89 to 11.27 | 1.16 | 0.17 | 0.774 | O 82% |
| 82 | 10.94 to 11.43 | 1.18 | 0.13 | 0.768 | O 83% |
| 83 | 11.10 to 11.62 | 1.16 | 0.11 | 0.764 | O 80% |
| 84 | 11.26 to 11.76 | 1.21 | 0.11 | 0.760 | O 80% |
| 85 | 11.31 to 11.84 | 1.22 | 0.11 | 0.755 | O 82% |
| 86 | 11.44 to 11.96 | 1.20 | 0.13 | 0.750 | O 81% |
| 87 | 11.49 to 12.18 | 1.24 | 0.10 | 0.746 | O 82% |
| 88 | 11.70 to 12.20 | 1.32 | 0.14 | 0.741 | O 83% |
| 89 | 11.76 to 12.56 | 1.35 | 0.13 | 0.736 | O 87% |
| 90 | 11.97 to 12.66 | 1.41 | 0.18 | 0.730 | O 90% |
| 91 | 12.11 to 12.74 | 1.44 | 0.17 | 0.725 | O 89% |
| 92 | 12.29 to 12.86 | 1.35 | 0.12 | 0.719 | O 89% |
| 93 | 12.61 to 12.97 | 1.43 | 0.14 | 0.713 | O 88% |
| 94 | 12.66 to 13.09 | 1.31 | 0.11 | 0.708 | O 89% |
| 95 | 12.82 to 13.27 | 1.19 | 0.11 | 0.701 | O 88% |
| 96 | 13.06 to 13.37 | 1.14 | 0.11 | 0.698 | O 88% |
| 97 | 13.18 to 13.58 | 1.20 | 0.12 | 0.692 | O 91% |
| 98 | 13.30 to 13.68 | 1.18 | 0.11 | 0.688 | O 91% |
| 99 | 13.36 to 13.97 | 1.26 | 0.13 | 0.680 | O 93% |
| 100 | 13.38 to 14.11 | 1.18 | 0.07 | 0.673 | O 93% |
| 101 | 13.82 to 14.23 | 1.18 | 0.11 | 0.666 | O 92% |
| 102 | 13.88 to 14.54 | 1.14 | 0.11 | 0.661 | O 93% |
| 103 | 14.23 to 14.64 | 1.11 | 0.11 | 0.653 | O 93% |
| 104 | 14.32 to 14.69 | 1.05 | 0.10 | 0.648 | O 94% |
| 105 | 14.66 to 14.96 | 0.80 | 0.07 | 0.641 | O 97% |
| 106 | 14.68 to 15.06 | 0.82 | 0.12 | 0.637 | O 97% |
| 107 | 14.75 to 15.20 | 0.85 | 0.10 | 0.631 | O 96% |
| 108 | 14.78 to 15.35 | 1.00 | 0.19 | 0.628 | O 94% |
| 109 | 14.91 to 15.50 | 1.05 | 0.11 | 0.624 | O 93% |
| 110 | 14.95 to 15.66 | 1.10 | 0.07 | 0.620 | O 92% |
| 111 | 15.54 to 16.52 | 1.20 | 0.02 | 0.594 | O 90% |
| 112 | 16.32 to 16.75 | 1.18 | 0.04 | 0.576 | O 88% |
| 113 | 16.61 to 16.91 | 1.19 | 0.06 | 0.568 | O 91% |
| 114 | 16.75 to 17.15 | 1.19 | 0.05 | 0.561 | O 91% |
| 115 | 17.07 to 17.45 | 1.07 | 0.10 | 0.552 | O 92% |
| 116 | 17.19 to 17.73 | 1.15 | 0.05 | 0.541 | O 91% |
| 117 | 17.39 to 17.94 | 1.08 | 0.09 | 0.532 | O 91% |
| 118 | 17.44 to 18.31 | 1.10 | 0.06 | 0.523 | O 91% |
| 119 | 17.87 to 18.52 | 1.12 | 0.05 | 0.514 | O 92% |
| 120 | 17.90 to 18.65 | 1.11 | 0.03 | 0.508 | O 91% |
| 121 | 18.45 to 18.73 | 1.12 | 0.04 | 0.502 | O 92% |
| 122 | 18.55 to 18.84 | 1.13 | 0.04 | 0.497 | O 91% |
| 123 | 18.78 to 18.99 | 1.17 | 0.04 | 0.492 | O 92% |
| 124 | 18.90 to 19.12 | 1.17 | 0.05 | 0.487 | O 92% |
| 125 | 18.97 to 19.27 | 1.12 | 0.06 | 0.482 | O 92% |
| 126 | 19.10 to 19.43 | 1.11 | 0.04 | 0.478 | O 90% |
| 127 | 19.28 to 19.69 | 1.12 | 0.09 | 0.471 | O 90% |
| 128 | 19.33 to 19.79 | 1.09 | 0.03 | 0.467 | O 89% |
| 129 | 19.51 to 20.66 | 1.05 | 0.03 | 0.453 | O 90% |
| 130 | 19.86 to 21.19 | 1.01 | 0.03 | 0.440 | O 89% |
| 131 | 20.05 to 21.27 | 0.97 | 0.05 | 0.431 | O 88% |
| 132 | 20.19 to 21.79 | 1.00 | 0.08 | 0.418 | O 89% |
| 133 | 20.74 to 22.01 | 0.99 | 0.09 | 0.408 | O 89% |
| 134 | 21.56 to 23.50 | 0.88 | 0.06 | 0.383 | O 88% |
| 135 | 21.87 to 23.68 | 0.82 | 0.07 | 0.366 | O 91% |
| 136 | 22.43 to 23.80 | 0.82 | 0.08 | 0.352 | O 93% |
| 137 | 23.58 to 23.96 | 0.74 | 0.02 | 0.338 | O 95% |
| 138 | 23.79 to 24.21 | 0.72 | 0.02 | 0.331 | O 95% |
| 139 | 23.93 to 24.36 | 0.72 | 0.02 | 0.327 | O 94% |
| 140 | 23.97 to 24.71 | 0.72 | 0.03 | 0.323 | O 93% |
| 141 | 24.06 to 25.00 | 0.77 | 0.08 | 0.319 | O 93% |
| 142 | 24.16 to 25.25 | 0.80 | 0.04 | 0.315 | O 93% |
| 143 | 24.64 to 25.56 | 0.99 | 0.09 | 0.303 | O 93% |
| 144 | 24.99 to 26.06 | 1.05 | 0.05 | 0.295 | O 92% |

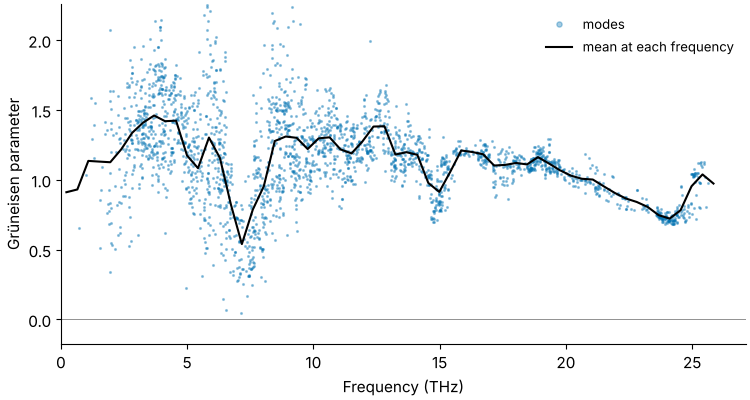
The volume Grüneisen parameters of 2,500 modes of S4 picked at random from the mesh, of which 9 lie outside the plot. A positive one softens as the crystal swells. Modes with a negative one hold 0.0% of the heat capacity at 300 K.

#### Expansion to first order

Warming at a fixed cell builds up a thermal pressure, positive in compression, whose slope with temperature is Σ c·γᵢ/V over the modes, where c is a mode's heat capacity. Letting the cell yield turns that into α = S·Σ c·γ/V. At 300 K, Cv = 2.2578 k per atom and V = 12.195 Å³ per atom, so Cv/V = 2.5563 MPa/K.

| Direction | γ, weighted by heat capacity | Thermal pressure's slope (MPa/K) | α (10⁻⁶/K) |
| --- | --- | --- | --- |
| xx | 1.154 | 2.950 | 3.67 |
| yy | 1.152 | 2.946 | 8.22 |
| zz | 1.230 | 3.145 | 6.24 |
| yz | 0.000 | 0.000 | 0.00 |
| xz | −0.108 | −0.277 | −3.09 |
| xy | 0.000 | 0.000 | 0.00 |

The first three add up to a volume coefficient of 18.1×10⁻⁶/K, and the shears are engineering strains. The tensor's principal values are 2.9, 7.0, 8.2×10⁻⁶/K. Zero-point motion alone swells the static cell by 0.59% in volume. The heat capacity at constant pressure adds T·V·α·C·α, which is 0.0147 k per atom at 300 K.

| T (K) | γ = αBV/Cv | α along a (10⁻⁶/K) | along b | along c | α volume | Volume over the static one (%) | Cp (J/(K mol of atoms)) |
| --- | --- | --- | --- | --- | --- | --- | --- |
| 30 | 1.349 | 0.08 | 0.57 | 0.13 | 0.77 | 0.591 | 0.695 |
| 40 | 1.358 | 0.19 | 1.16 | 0.27 | 1.63 | 0.593 | 1.456 |
| 50 | 1.342 | 0.35 | 1.80 | 0.46 | 2.60 | 0.595 | 2.356 |
| 75 | 1.287 | 0.79 | 3.22 | 1.11 | 5.10 | 0.604 | 4.821 |
| 100 | 1.252 | 1.22 | 4.36 | 1.92 | 7.48 | 0.620 | 7.262 |
| 125 | 1.231 | 1.63 | 5.27 | 2.74 | 9.61 | 0.642 | 9.506 |
| 150 | 1.216 | 2.01 | 6.00 | 3.51 | 11.49 | 0.668 | 11.499 |
| 200 | 1.196 | 2.69 | 7.05 | 4.77 | 14.46 | 0.733 | 14.742 |
| 250 | 1.183 | 3.23 | 7.74 | 5.67 | 16.60 | 0.811 | 17.138 |
| 300 | 1.173 | 3.66 | 8.22 | 6.29 | 18.12 | 0.898 | 18.895 |
| 350 | 1.166 | 3.98 | 8.55 | 6.74 | 19.22 | 0.992 | 20.192 |
| 400 | 1.161 | 4.23 | 8.79 | 7.05 | 20.03 | 1.090 | 21.165 |
| 450 | 1.157 | 4.42 | 8.97 | 7.29 | 20.64 | 1.192 | 21.908 |
| 500 | 1.155 | 4.57 | 9.11 | 7.47 | 21.10 | 1.296 | 22.487 |
| 600 | 1.151 | 4.78 | 9.30 | 7.71 | 21.74 | 1.511 | 23.318 |
| 700 | 1.148 | 4.92 | 9.42 | 7.87 | 22.16 | 1.730 | 23.879 |
| 800 | 1.146 | 5.01 | 9.50 | 7.97 | 22.44 | 1.953 | 24.282 |
| 900 | 1.145 | 5.08 | 9.55 | 8.04 | 22.63 | 2.179 | 24.586 |
| 1000 | 1.144 | 5.13 | 9.59 | 8.10 | 22.77 | 2.406 | 24.827 |

Under 30 K the mesh is too coarse for the few modes that count.

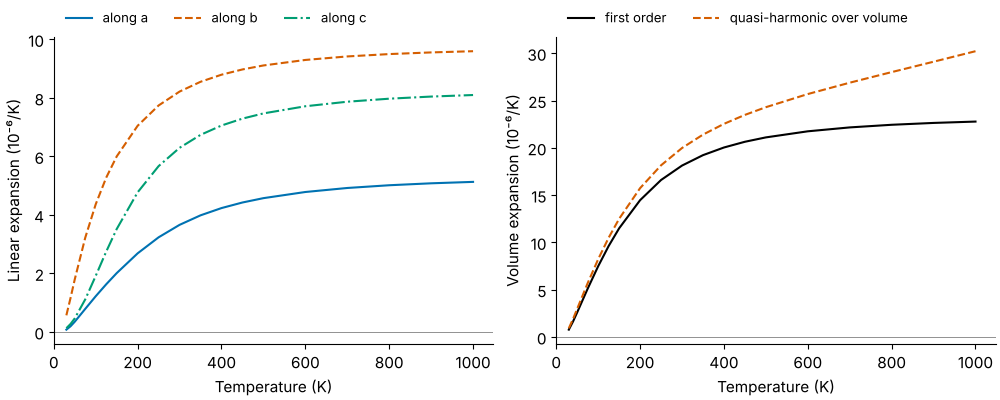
The coefficients of thermal expansion of S4, along the conventional cell's axes to first order (left) and of its volume (right). The quasi-harmonic curve ends where its least free energy leaves the volumes in the fit, or at 1,000 K.

#### The quasi-harmonic approximation over volume

At each of these volumes the cell's shape and the atoms were relaxed in the static potential, and the phonons were calculated again. Energies are in meV per atom, the static one being measured from the static minimum.

| Change (%) | Volume (Å³/atom) | Static energy | Static pressure (GPa) | Lowest mode (THz) | Mean (THz) | Phonons' free energy at 0 K | 300 K | 600 K | 900 K | In the fit |
| --- | --- | --- | --- | --- | --- | --- | --- | --- | --- | --- |
| −3.5 | 11.768 | 8.22 | 6.364 | 0.37 | 11.641 | 72.22 | 48.29 | −31.11 | −146.94 | yes |
| −2.0 | 11.951 | 2.61 | 3.495 | 0.37 | 11.455 | 71.06 | 46.65 | −33.82 | −150.82 | yes |
| −1.0 | 12.073 | 0.64 | 1.700 | 0.37 | 11.330 | 70.29 | 45.50 | −35.73 | −153.57 | yes |
| 0.0 | 12.195 | 0.00 | 0.000 | 0.36 | 11.209 | 69.54 | 44.37 | −37.63 | −156.31 | yes |
| 1.0 | 12.316 | 0.62 | −1.610 | 0.36 | 11.091 | 68.80 | 43.24 | −39.54 | −159.06 | yes |
| 2.0 | 12.438 | 2.43 | −3.132 | 0.35 | 10.973 | 68.07 | 42.09 | −41.49 | −161.88 | yes |
| 3.5 | 12.621 | 7.23 | −5.246 | 0.34 | 10.801 | 67.00 | 40.35 | −44.49 | −166.23 | yes |
| 5.0 | 12.804 | 14.33 | −7.161 | 0.32 | 10.634 | 65.97 | 38.57 | −47.58 | −170.73 | yes |
| 7.0 | 13.048 | 26.98 | −9.404 | 0.28 | 10.420 | 64.64 | 36.16 | −51.83 | −176.94 | yes |
| 9.5 | 13.353 | 47.16 | −11.710 | 0.20 | 10.171 | 63.09 | 33.06 | −57.40 | −185.11 | yes |

The static energy is fitted by a third-order Birch–Murnaghan curve, which gives the calculated pressures within 0.12 GPa, and the phonons' free energy by a parabola, which misses it at 300 K by at most 0.019 meV per atom. Their sum F is least at the equilibrium volume. There B = V·∂²F/∂V², α = (∂s/∂V)/B with s the entropy, and Cp = Cv + T·V·B·α².

| T (K) | Volume (Å³/atom) | B (GPa) | α volume (10⁻⁶/K) | The same to first order | Cp (J/(K mol of atoms)) |
| --- | --- | --- | --- | --- | --- |
| 0 | 12.2651 | 162.6 | 0.0 | 0.0 | 0.000 |
| 50 | 12.2655 | 162.4 | 3.0 | 2.6 | 2.390 |
| 75 | 12.2667 | 162.0 | 5.7 | 5.1 | 4.876 |
| 100 | 12.2690 | 161.5 | 8.2 | 7.5 | 7.333 |
| 125 | 12.2718 | 161.0 | 10.5 | 9.6 | 9.587 |
| 150 | 12.2754 | 160.4 | 12.5 | 11.5 | 11.588 |
| 200 | 12.2841 | 159.1 | 15.7 | 14.5 | 14.839 |
| 250 | 12.2944 | 157.7 | 18.1 | 16.6 | 17.238 |
| 300 | 12.3063 | 156.3 | 20.0 | 18.1 | 18.997 |
| 350 | 12.3190 | 154.8 | 21.4 | 19.2 | 20.297 |
| 400 | 12.3325 | 153.3 | 22.5 | 20.0 | 21.273 |
| 450 | 12.3467 | 151.8 | 23.5 | 20.6 | 22.022 |
| 500 | 12.3614 | 150.2 | 24.3 | 21.1 | 22.608 |
| 600 | 12.3927 | 147.0 | 25.7 | 21.7 | 23.460 |
| 700 | 12.4252 | 143.9 | 26.9 | 22.2 | 24.051 |
| 800 | 12.4593 | 140.6 | 28.0 | 22.4 | 24.492 |
| 900 | 12.4950 | 137.3 | 29.1 | 22.6 | 24.846 |
| 1000 | 12.5322 | 133.9 | 30.2 | 22.8 | 25.148 |

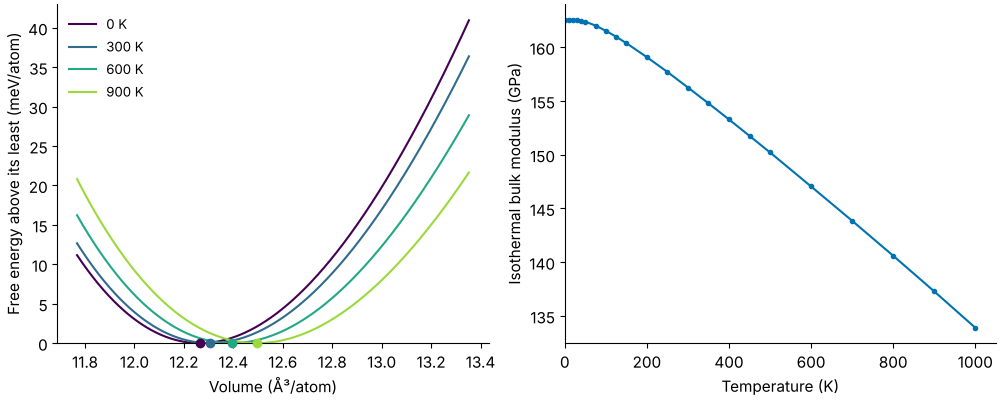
The fitted quasi-harmonic free energy of S4 against volume, each curve measured from its own lowest value, with a dot on each minimum that lies inside the range (left). The bulk modulus is the curvature at the minimum (right).

#### Error bars

The first-order calculation was repeated with a supercell of 384 atoms, a mesh of 8×8×2 and strains of ±1.0%. Its lowest mode is 0.55 THz. At 300 K the two runs give the following.

| Run | α along a (10⁻⁶/K) | along b | along c | α volume | γ = αBV/Cv | Static B (GPa) | Cp (J/(K mol of atoms)) | Entropy (J/(K mol of atoms)) |
| --- | --- | --- | --- | --- | --- | --- | --- | --- |
| Main | 3.66 | 8.22 | 6.29 | 18.12 | 1.17 | 165.48 | 18.89 | 18.43 |
| Repeated | 3.65 | 8.33 | 6.32 | 18.24 | 1.18 | 165.53 | 18.90 | 18.44 |

The fit over volume was repeated without an outer volume.

| Fit | B (GPa) | α volume (10⁻⁶/K) |
| --- | --- | --- |
| All volumes | 156.25 | 19.98 |
| Without the smallest | 157.47 | 19.75 |
| Without the largest | 156.26 | 19.99 |

| Value | Source | Arithmetic | Change |
| --- | --- | --- | --- |
| Volume expansion, first order (10⁻⁶/K) | supercell, mesh and strain | 18.24 − 18.12 | 0.12 |
| Volume expansion, first order (10⁻⁶/K) | the two theories | 19.98 − 18.12 | 1.86 |
| Volume expansion, quasi-harmonic over volume (10⁻⁶/K) | the two theories | 18.12 − 19.98 | −1.86 |
| Volume expansion, quasi-harmonic over volume (10⁻⁶/K) | the fit's range | 19.75 − 19.98 | −0.23 |
| Grüneisen parameter, αBV/Cv | supercell, mesh and strain | 1.18 − 1.17 | 0.01 |
| Grüneisen parameter, αBV/Cv | the two theories | 1.86 × 0.0647, which is BV/Cv in 10⁶ K | 0.12 |
| Cp (J/(K mol of atoms)) | supercell, mesh and strain | 18.90 − 18.89 | 0.01 |
| Cp (J/(K mol of atoms)) | the expansion's bar | 2 × 1.86/18.12 × 0.12, which is Cp − Cv | 0.02 |
| Vibrational entropy (J/(K mol of atoms)) | supercell, mesh and strain | 18.44 − 18.43 | 0.01 |
| Static bulk modulus (GPa) | supercell, mesh and strain | 165.53 − 165.48 | 0.05 |
| Bulk modulus, quasi-harmonic over volume (GPa) | the fit's range | 157.47 − 156.25 | 1.22 |

A value's bar is the root of the sum of the squares of its changes, and at least one in the last place that is printed.

### The polymorph's values

| At 300 K | Value | Error bar | The bar covers |
| --- | --- | --- | --- |
| Volume expansion, first order (10⁻⁶/K) | 18.1 | ±1.9 | supercell, mesh and strain; the two theories |
| Volume expansion, quasi-harmonic over volume (10⁻⁶/K) | 20.0 | ±1.9 | the two theories; the fit's range |
| Grüneisen parameter, αBV/Cv | 1.17 | ±0.12 | supercell, mesh and strain; the two theories |
| Cp (J/(K mol of atoms)) | 18.89 | ±0.02 | supercell, mesh and strain; the expansion's bar |
| Vibrational entropy (J/(K mol of atoms)) | 18.43 | ±0.01 | supercell, mesh and strain |
| Static bulk modulus (GPa) | 165.5 | ±0.1 | supercell, mesh and strain |
| Bulk modulus, quasi-harmonic over volume (GPa) | 156.3 | ±1.2 | the fit's range |
| Cp (J/(g K)) | 0.399 | ±0.001 | supercell, mesh and strain; the expansion's bar |
| Debye temperature of the hot limit, from the mean square frequency (K) | 794 | not calculated | nothing |

The linear expansion of S4 at 300 K, to first order and in 10⁻⁶/K, is:

| Run | Along a | Along b | Along c | Least principal value | Middle | Greatest |
| --- | --- | --- | --- | --- | --- | --- |
| Main | 3.7 | 8.2 | 6.3 | 2.9 | 7.0 | 8.2 |
| Repeated with other settings | 3.6 | 8.3 | 6.3 | 2.9 | 7.0 | 8.3 |

No bar covers anharmonicity beyond the quasi-harmonic level or the functional's error. The potential has no spins, so magnetic order, its heat capacity and its coupling to the lattice are left out. No separate long-range electric term is added to the phonons, so the splitting of longitudinal from transverse optical modes is missing at Γ and rough near it. Values above room temperature assume that the phase survives. The electrons' heat capacity is left out.

## Thermal conductivity of the lattice of polymorph S4

The phonons here are calculated in the learned interatomic potential that was used for the structure search.

Phonons carry heat in two ways. Each mode travels as a particle until it is scattered, which gives κ = Σ c·v·v·τ/V from its heat capacity c, group velocity v and lifetime τ. Where branches lie closer together than their widths, heat also passes between them like a wave. That second part, the coherence, comes from the terms of the Green–Kubo formula that join two different branches at one wave vector, each weighted by a Lorentzian of their difference in frequency with the sum of their widths. It is negligible in simple crystals, but its share grows with temperature, and it can dominate in large or soft cells. Both need the modes' widths, and so the cubic part of the energy.

### Polymorph S4

The structure (48 atoms in the primitive cell) is at rest in the potential, and its harmonic constants come from a supercell of 576 atoms.

#### How anharmonic it is

Six supercells were drawn at each temperature from the harmonic phonons' own distribution of displacements, with zero-point motion and without modes under 0.3 THz. The measure is the rms of the force that the harmonic constants miss, over the rms of the whole force. Perturbation theory is taken here to be rough where that passes 0.4.

| T (K) | All atoms | O | Cr | Nb | Eu |
| --- | --- | --- | --- | --- | --- |
| 100 | 0.167 | 0.155 | 0.184 | 0.187 | 0.165 |
| 300 | 0.195 | 0.183 | 0.222 | 0.207 | 0.216 |
| 600 | 0.271 | 0.260 | 0.314 | 0.281 | 0.279 |

#### Third-order force constants

Each atom of the primitive cell was moved by ±0.03 Å along each axis, together with each atom within 4.99 Å of it, in a supercell of 288 atoms. That took 76,032 supercells. From the force F on a third atom, Φ = −[F(+,+) − F(+,−) − F(−,+) + F(−,−)]/(4h²), where h is the step. The constants were kept for the 44,766 ordered sets of three atoms, the first in the primitive cell, that all lie within that range of one another. They should not depend on the order of the three, and averaging over the orders changed them by 0.35%. They should also sum to zero over any one atom, since moving the whole crystal costs nothing. The cut-off breaks that rule slightly, and restoring it changed them by 1.86%.

#### Widths

A mode decays into two others, or merges with one, at a rate given by the golden rule, and its width is that rate over 2π. The sum runs over a mesh of 84 wave vectors, of which 28 are distinct, with tetrahedra for the conservation of energy. Natural isotopes add a width that doesn't depend on temperature. Widths here are full widths in THz, and a lifetime is τ = 1/(2π × width). These are the optical modes at Γ. The rule fails for a mode that is wider than its frequency, and overstates the isotopes' width in a flat branch. No separate long-range electric term is added to the phonons, so the splitting of longitudinal from transverse optical modes is missing at Γ and rough near it.

| Mode | THz | Width at 100 K | 300 K | 600 K | From isotopes | Lifetime at 300 K (ps) |
| --- | --- | --- | --- | --- | --- | --- |
| 4 | 1.56 | 0.0016 | 0.0103 | 0.0233 | 0.0000 | 15.5 |
| 5 | 1.58 | 0.0031 | 0.0182 | 0.0407 | 0.0000 | 8.76 |
| 6 | 1.67 | 0.0044 | 0.0230 | 0.0496 | 0.0000 | 6.92 |
| 7 | 1.69 | 0.0025 | 0.0158 | 0.0351 | 0.0000 | 10.0 |
| 8 | 2.78 | 0.0069 | 0.0406 | 0.0904 | 0.0001 | 3.90 |
| 9 | 2.88 | 0.0058 | 0.0355 | 0.0786 | 0.0001 | 4.48 |
| 10 | 3.17 | 0.0024 | 0.0143 | 0.0318 | 0.0002 | 11.0 |
| 11 | 3.47 | 0.0029 | 0.0164 | 0.0361 | 0.0002 | 9.58 |
| 12 | 3.51 | 0.0073 | 0.0401 | 0.0885 | 0.0001 | 3.96 |
| 13 | 3.54 | 0.0097 | 0.0498 | 0.1074 | 0.0002 | 3.18 |
| 14 | 3.65 | 0.0077 | 0.0427 | 0.0935 | 0.0001 | 3.72 |
| 15 | 3.66 | 0.0070 | 0.0375 | 0.0815 | 0.0004 | 4.21 |
| 16 | 3.83 | 0.0089 | 0.0500 | 0.1098 | 0.0002 | 3.17 |
| 17 | 3.90 | 0.0135 | 0.0725 | 0.1570 | 0.0002 | 2.19 |
| 18 | 4.09 | 0.0098 | 0.0561 | 0.1232 | 0.0002 | 2.83 |
| 19 | 4.12 | 0.0085 | 0.0512 | 0.1144 | 0.0003 | 3.09 |
| 20 | 4.29 | 0.0105 | 0.0612 | 0.1366 | 0.0002 | 2.59 |
| 21 | 4.32 | 0.0106 | 0.0659 | 0.1496 | 0.0001 | 2.41 |
| 22 | 4.41 | 0.0138 | 0.0756 | 0.1648 | 0.0003 | 2.10 |
| 23 | 4.47 | 0.0068 | 0.0375 | 0.0828 | 0.0003 | 4.22 |
| 24 | 4.78 | 0.0077 | 0.0461 | 0.1033 | 0.0001 | 3.44 |
| 25 | 4.89 | 0.0132 | 0.0735 | 0.1621 | 0.0002 | 2.16 |
| 26 | 4.90 | 0.0062 | 0.0371 | 0.0830 | 0.0003 | 4.25 |
| 27 | 4.99 | 0.0108 | 0.0613 | 0.1357 | 0.0002 | 2.59 |
| 28 | 5.18 | 0.0150 | 0.0852 | 0.1909 | 0.0001 | 1.87 |
| 29 | 5.31 | 0.0190 | 0.1053 | 0.2353 | 0.0000 | 1.51 |
| 30 | 5.39 | 0.0145 | 0.0770 | 0.1699 | 0.0002 | 2.06 |
| 31 | 5.46 | 0.0159 | 0.0843 | 0.1871 | 0.0001 | 1.88 |
| 32 | 5.47 | 0.0106 | 0.0591 | 0.1319 | 0.0002 | 2.69 |
| 33 | 5.48 | 0.0116 | 0.0711 | 0.1644 | 0.0001 | 2.23 |
| 34 | 5.65 | 0.0193 | 0.1001 | 0.2195 | 0.0001 | 1.59 |
| 35 | 5.78 | 0.0247 | 0.1260 | 0.2748 | 0.0001 | 1.26 |
| 36 | 5.87 | 0.0218 | 0.1024 | 0.2219 | 0.0002 | 1.55 |
| 37 | 6.04 | 0.0182 | 0.0884 | 0.1952 | 0.0002 | 1.80 |
| 38 | 6.05 | 0.0210 | 0.0918 | 0.1979 | 0.0002 | 1.73 |
| 39 | 6.16 | 0.0240 | 0.1079 | 0.2336 | 0.0002 | 1.47 |
| 40 | 6.21 | 0.0192 | 0.0950 | 0.2084 | 0.0002 | 1.67 |
| 41 | 6.26 | 0.0302 | 0.1376 | 0.2982 | 0.0003 | 1.15 |
| 42 | 6.30 | 0.0131 | 0.0670 | 0.1489 | 0.0003 | 2.37 |
| 43 | 6.31 | 0.0243 | 0.1062 | 0.2294 | 0.0003 | 1.49 |
| 44 | 6.48 | 0.0225 | 0.0932 | 0.1997 | 0.0002 | 1.70 |
| 45 | 6.64 | 0.0199 | 0.0849 | 0.1827 | 0.0002 | 1.87 |
| 46 | 6.90 | 0.0332 | 0.1305 | 0.2778 | 0.0001 | 1.22 |
| 47 | 7.50 | 0.0578 | 0.1993 | 0.4189 | 0.0003 | 0.797 |
| 48 | 7.55 | 0.0117 | 0.0603 | 0.1371 | 0.0008 | 2.61 |
| 49 | 7.65 | 0.0261 | 0.1056 | 0.2282 | 0.0007 | 1.50 |
| 50 | 7.69 | 0.0468 | 0.1564 | 0.3276 | 0.0004 | 1.02 |
| 51 | 7.70 | 0.0169 | 0.0798 | 0.1776 | 0.0007 | 1.98 |
| 52 | 7.79 | 0.0514 | 0.1823 | 0.3858 | 0.0004 | 0.871 |
| 53 | 7.89 | 0.0334 | 0.1395 | 0.2990 | 0.0008 | 1.13 |
| 54 | 7.95 | 0.0449 | 0.1709 | 0.3644 | 0.0003 | 0.929 |
| 55 | 7.95 | 0.0287 | 0.1123 | 0.2406 | 0.0006 | 1.41 |
| 56 | 8.17 | 0.0568 | 0.1820 | 0.3804 | 0.0002 | 0.874 |
| 57 | 8.33 | 0.0409 | 0.1576 | 0.3382 | 0.0005 | 1.01 |
| 58 | 8.40 | 0.0441 | 0.1470 | 0.3087 | 0.0003 | 1.08 |
| 59 | 8.42 | 0.0231 | 0.0929 | 0.2021 | 0.0006 | 1.70 |
| 60 | 8.44 | 0.0188 | 0.0824 | 0.1843 | 0.0005 | 1.92 |
| 61 | 8.53 | 0.0460 | 0.1639 | 0.3496 | 0.0005 | 0.968 |
| 62 | 8.56 | 0.0389 | 0.1370 | 0.2900 | 0.0003 | 1.16 |
| 63 | 8.67 | 0.0436 | 0.1447 | 0.3045 | 0.0003 | 1.10 |
| 64 | 8.80 | 0.0185 | 0.0887 | 0.1999 | 0.0005 | 1.78 |
| 65 | 9.09 | 0.0563 | 0.2014 | 0.4283 | 0.0002 | 0.789 |
| 66 | 9.12 | 0.0340 | 0.1412 | 0.3125 | 0.0008 | 1.12 |
| 67 | 9.28 | 0.0398 | 0.1425 | 0.3041 | 0.0008 | 1.11 |
| 68 | 9.38 | 0.0486 | 0.1623 | 0.3421 | 0.0012 | 0.974 |
| 69 | 9.49 | 0.0443 | 0.1492 | 0.3209 | 0.0011 | 1.06 |
| 70 | 9.50 | 0.0475 | 0.1747 | 0.3805 | 0.0007 | 0.907 |
| 71 | 9.69 | 0.0325 | 0.1218 | 0.2643 | 0.0006 | 1.30 |
| 72 | 9.73 | 0.0520 | 0.1710 | 0.3646 | 0.0008 | 0.926 |
| 73 | 9.85 | 0.0443 | 0.1457 | 0.3091 | 0.0022 | 1.08 |
| 74 | 10.40 | 0.0956 | 0.2713 | 0.5621 | 0.0009 | 0.585 |
| 75 | 10.54 | 0.0377 | 0.1417 | 0.3115 | 0.0008 | 1.12 |
| 76 | 10.56 | 0.0755 | 0.2236 | 0.4676 | 0.0009 | 0.709 |
| 77 | 10.63 | 0.0660 | 0.2000 | 0.4139 | 0.0009 | 0.792 |
| 78 | 10.64 | 0.0693 | 0.2007 | 0.4175 | 0.0014 | 0.788 |
| 79 | 10.84 | 0.0768 | 0.2234 | 0.4691 | 0.0006 | 0.710 |
| 80 | 11.00 | 0.0364 | 0.1260 | 0.2689 | 0.0010 | 1.25 |
| 81 | 11.06 | 0.0609 | 0.1844 | 0.3889 | 0.0016 | 0.856 |
| 82 | 11.34 | 0.0414 | 0.1407 | 0.3067 | 0.0032 | 1.11 |
| 83 | 11.55 | 0.0439 | 0.1461 | 0.3116 | 0.0048 | 1.05 |
| 84 | 11.78 | 0.1010 | 0.2756 | 0.5725 | 0.0006 | 0.576 |
| 85 | 11.89 | 0.1173 | 0.2993 | 0.6100 | 0.0008 | 0.530 |
| 86 | 11.90 | 0.0488 | 0.1414 | 0.2968 | 0.0014 | 1.11 |
| 87 | 12.01 | 0.0763 | 0.1990 | 0.4068 | 0.0007 | 0.797 |
| 88 | 12.04 | 0.0792 | 0.2024 | 0.4123 | 0.0013 | 0.781 |
| 89 | 12.09 | 0.0562 | 0.1833 | 0.3999 | 0.0024 | 0.857 |
| 90 | 12.21 | 0.0573 | 0.2052 | 0.4682 | 0.0009 | 0.772 |
| 91 | 12.43 | 0.0740 | 0.1935 | 0.3982 | 0.0008 | 0.819 |
| 92 | 12.44 | 0.0710 | 0.2107 | 0.4554 | 0.0013 | 0.751 |
| 93 | 12.57 | 0.1085 | 0.2706 | 0.5500 | 0.0008 | 0.586 |
| 94 | 12.60 | 0.0780 | 0.2212 | 0.4638 | 0.0011 | 0.716 |
| 95 | 12.92 | 0.0703 | 0.2065 | 0.4341 | 0.0015 | 0.765 |
| 96 | 13.08 | 0.0668 | 0.2044 | 0.4424 | 0.0007 | 0.776 |
| 97 | 13.36 | 0.0668 | 0.1803 | 0.3758 | 0.0013 | 0.876 |
| 98 | 13.47 | 0.0630 | 0.1770 | 0.3670 | 0.0013 | 0.893 |
| 99 | 14.02 | 0.0926 | 0.2369 | 0.4818 | 0.0034 | 0.662 |
| 100 | 14.14 | 0.0810 | 0.2100 | 0.4284 | 0.0014 | 0.753 |
| 101 | 14.14 | 0.1288 | 0.2985 | 0.5948 | 0.0007 | 0.532 |
| 102 | 14.52 | 0.1328 | 0.3134 | 0.6309 | 0.0016 | 0.505 |
| 103 | 14.57 | 0.0923 | 0.2184 | 0.4371 | 0.0030 | 0.719 |
| 104 | 14.60 | 0.0976 | 0.2354 | 0.4734 | 0.0034 | 0.666 |
| 105 | 14.65 | 0.1525 | 0.3377 | 0.6672 | 0.0024 | 0.468 |
| 106 | 14.85 | 0.0799 | 0.2018 | 0.4107 | 0.0054 | 0.768 |
| 107 | 15.18 | 0.1471 | 0.3475 | 0.6924 | 0.0054 | 0.451 |
| 108 | 15.23 | 0.1159 | 0.2641 | 0.5214 | 0.0028 | 0.596 |
| 109 | 15.53 | 0.1328 | 0.2915 | 0.5718 | 0.0010 | 0.544 |
| 110 | 15.61 | 0.1142 | 0.2852 | 0.5740 | 0.0005 | 0.557 |
| 111 | 15.65 | 0.1911 | 0.3902 | 0.7551 | 0.0001 | 0.408 |
| 112 | 16.31 | 0.1306 | 0.3054 | 0.6081 | 0.0006 | 0.520 |
| 113 | 16.64 | 0.1461 | 0.3149 | 0.6114 | 0.0016 | 0.503 |
| 114 | 16.79 | 0.1132 | 0.2664 | 0.5267 | 0.0094 | 0.577 |
| 115 | 17.29 | 0.1791 | 0.3577 | 0.6789 | 0.0017 | 0.443 |
| 116 | 17.36 | 0.1558 | 0.3126 | 0.5960 | 0.0011 | 0.507 |
| 117 | 17.37 | 0.1296 | 0.2786 | 0.5419 | 0.0009 | 0.569 |
| 118 | 17.72 | 0.1535 | 0.3092 | 0.5904 | 0.0012 | 0.513 |
| 119 | 17.94 | 0.1399 | 0.2775 | 0.5281 | 0.0022 | 0.569 |
| 120 | 18.10 | 0.1416 | 0.2767 | 0.5237 | 0.0016 | 0.572 |
| 121 | 18.55 | 0.2230 | 0.4150 | 0.7785 | 0.0081 | 0.376 |
| 122 | 18.67 | 0.1912 | 0.3583 | 0.6688 | 0.0042 | 0.439 |
| 123 | 18.85 | 0.1975 | 0.3684 | 0.6890 | 0.0065 | 0.425 |
| 124 | 18.94 | 0.2243 | 0.4238 | 0.7929 | 0.0054 | 0.371 |
| 125 | 18.96 | 0.1599 | 0.3245 | 0.6185 | 0.0057 | 0.482 |
| 126 | 19.11 | 0.1910 | 0.3405 | 0.6267 | 0.0014 | 0.465 |
| 127 | 19.29 | 0.1912 | 0.3556 | 0.6652 | 0.0060 | 0.440 |
| 128 | 19.36 | 0.2090 | 0.3612 | 0.6617 | 0.0036 | 0.436 |
| 129 | 19.53 | 0.1677 | 0.3087 | 0.5758 | 0.0029 | 0.511 |
| 130 | 19.93 | 0.1587 | 0.2980 | 0.5594 | 0.0021 | 0.530 |
| 131 | 19.95 | 0.1755 | 0.3338 | 0.6284 | 0.0024 | 0.473 |
| 132 | 20.06 | 0.1864 | 0.3577 | 0.6749 | 0.0016 | 0.443 |
| 133 | 20.71 | 0.2610 | 0.5329 | 1.0238 | 0.0013 | 0.298 |
| 134 | 23.50 | 0.3360 | 0.5026 | 0.8675 | 0.0016 | 0.316 |
| 135 | 23.66 | 0.3314 | 0.4861 | 0.8342 | 0.0037 | 0.325 |
| 136 | 23.88 | 0.3353 | 0.4901 | 0.8393 | 0.0049 | 0.322 |
| 137 | 23.96 | 0.2036 | 0.3071 | 0.5303 | 0.0125 | 0.498 |
| 138 | 24.11 | 0.2080 | 0.3188 | 0.5526 | 0.0091 | 0.485 |
| 139 | 24.37 | 0.4183 | 0.6164 | 1.0562 | 0.0049 | 0.256 |
| 140 | 24.48 | 0.2857 | 0.4237 | 0.7265 | 0.0042 | 0.372 |
| 141 | 24.62 | 0.4628 | 0.6670 | 1.1345 | 0.0044 | 0.237 |
| 142 | 25.07 | 0.2634 | 0.3811 | 0.6477 | 0.0021 | 0.415 |
| 143 | 25.26 | 0.2602 | 0.3696 | 0.6241 | 0.0009 | 0.430 |
| 144 | 25.76 | 0.3017 | 0.4396 | 0.7464 | 0.0013 | 0.361 |

Over the whole mesh at 300 K, with the branches numbered by frequency and the means weighted by heat capacity:

| Branch | Mean THz | Heat capacity (kJ/(m³ K)) | Mean speed (km/s) | Mean width (THz) | Particle conductivity (mW/(m K)) |
| --- | --- | --- | --- | --- | --- |
| 1 | 2.09 | 23.1 | 1.977 | 0.0199 | 723.4 |
| 2 | 2.19 | 23.1 | 1.884 | 0.0212 | 525.8 |
| 3 | 2.33 | 23.0 | 1.683 | 0.0193 | 381.1 |
| 4 | 2.44 | 23.3 | 1.731 | 0.0208 | 455.6 |
| 5 | 2.63 | 23.2 | 1.278 | 0.0232 | 185.5 |
| 6 | 2.75 | 23.2 | 1.273 | 0.0238 | 137.0 |
| 7 | 2.93 | 23.2 | 1.071 | 0.0256 | 179.2 |
| 8 | 3.09 | 23.1 | 0.885 | 0.0287 | 77.1 |
| 9 | 3.19 | 23.1 | 0.744 | 0.0306 | 32.3 |
| 10 | 3.30 | 23.0 | 0.685 | 0.0314 | 33.3 |
| 11 | 3.42 | 23.0 | 0.652 | 0.0320 | 23.1 |
| 12 | 3.50 | 23.0 | 0.549 | 0.0340 | 14.9 |
| 13 | 3.59 | 23.0 | 0.565 | 0.0334 | 14.3 |
| 14 | 3.68 | 22.9 | 0.548 | 0.0365 | 13.7 |
| 15 | 3.75 | 22.9 | 0.454 | 0.0382 | 8.6 |
| 16 | 3.86 | 22.9 | 0.463 | 0.0395 | 9.4 |
| 17 | 3.95 | 22.8 | 0.503 | 0.0434 | 10.2 |
| 18 | 4.05 | 22.8 | 0.456 | 0.0412 | 7.7 |
| 19 | 4.16 | 22.7 | 0.541 | 0.0429 | 10.7 |
| 20 | 4.27 | 22.7 | 0.629 | 0.0462 | 13.5 |
| 21 | 4.38 | 22.6 | 0.561 | 0.0483 | 9.6 |
| 22 | 4.47 | 22.6 | 0.663 | 0.0502 | 16.4 |
| 23 | 4.59 | 22.6 | 0.526 | 0.0522 | 7.7 |
| 24 | 4.72 | 22.5 | 0.557 | 0.0563 | 7.5 |
| 25 | 4.86 | 22.4 | 0.543 | 0.0533 | 8.1 |
| 26 | 4.95 | 22.4 | 0.570 | 0.0534 | 8.8 |
| 27 | 5.09 | 22.3 | 0.525 | 0.0552 | 7.5 |
| 28 | 5.21 | 22.3 | 0.494 | 0.0566 | 6.4 |
| 29 | 5.34 | 22.2 | 0.618 | 0.0611 | 9.1 |
| 30 | 5.46 | 22.1 | 0.559 | 0.0674 | 7.2 |
| 31 | 5.58 | 22.1 | 0.702 | 0.0767 | 10.4 |
| 32 | 5.69 | 22.0 | 0.745 | 0.0797 | 11.2 |
| 33 | 5.79 | 22.0 | 0.579 | 0.0904 | 6.0 |
| 34 | 5.90 | 21.9 | 0.572 | 0.0886 | 5.4 |
| 35 | 5.99 | 21.9 | 0.621 | 0.0958 | 5.9 |
| 36 | 6.09 | 21.8 | 0.708 | 0.0927 | 7.7 |
| 37 | 6.18 | 21.8 | 0.600 | 0.0931 | 5.3 |
| 38 | 6.26 | 21.7 | 0.527 | 0.0858 | 4.9 |
| 39 | 6.34 | 21.7 | 0.556 | 0.0897 | 5.1 |
| 40 | 6.41 | 21.6 | 0.629 | 0.0900 | 6.9 |
| 41 | 6.48 | 21.6 | 0.680 | 0.0928 | 8.3 |
| 42 | 6.58 | 21.5 | 0.581 | 0.0856 | 6.8 |
| 43 | 6.76 | 21.4 | 0.799 | 0.0696 | 13.4 |
| 44 | 6.91 | 21.3 | 0.616 | 0.0701 | 7.7 |
| 45 | 7.10 | 21.2 | 0.741 | 0.0815 | 10.5 |
| 46 | 7.32 | 21.1 | 0.630 | 0.0913 | 8.1 |
| 47 | 7.47 | 21.0 | 0.566 | 0.1057 | 6.0 |
| 48 | 7.58 | 20.9 | 0.381 | 0.1067 | 2.1 |
| 49 | 7.67 | 20.8 | 0.389 | 0.1142 | 1.9 |
| 50 | 7.73 | 20.8 | 0.521 | 0.1230 | 4.5 |
| 51 | 7.80 | 20.8 | 0.461 | 0.1146 | 2.4 |
| 52 | 7.88 | 20.7 | 0.325 | 0.1183 | 1.6 |
| 53 | 7.98 | 20.6 | 0.497 | 0.1081 | 3.9 |
| 54 | 8.07 | 20.6 | 0.527 | 0.1106 | 4.2 |
| 55 | 8.19 | 20.5 | 0.512 | 0.1371 | 2.8 |
| 56 | 8.29 | 20.4 | 0.441 | 0.1320 | 2.1 |
| 57 | 8.37 | 20.4 | 0.571 | 0.1396 | 4.8 |
| 58 | 8.45 | 20.3 | 0.594 | 0.1550 | 3.1 |
| 59 | 8.54 | 20.2 | 0.573 | 0.1406 | 3.5 |
| 60 | 8.64 | 20.2 | 0.615 | 0.1480 | 3.4 |
| 61 | 8.74 | 20.1 | 0.456 | 0.1451 | 1.9 |
| 62 | 8.84 | 20.0 | 0.555 | 0.1565 | 2.8 |
| 63 | 8.95 | 19.9 | 0.728 | 0.1760 | 4.3 |
| 64 | 9.06 | 19.9 | 0.570 | 0.1541 | 3.2 |
| 65 | 9.19 | 19.8 | 0.468 | 0.1691 | 1.9 |
| 66 | 9.28 | 19.7 | 0.481 | 0.1618 | 2.0 |
| 67 | 9.37 | 19.6 | 0.595 | 0.1709 | 3.1 |
| 68 | 9.45 | 19.6 | 0.493 | 0.1610 | 2.4 |
| 69 | 9.54 | 19.5 | 0.696 | 0.1666 | 4.1 |
| 70 | 9.67 | 19.4 | 0.594 | 0.1738 | 2.5 |
| 71 | 9.79 | 19.3 | 0.480 | 0.1559 | 1.8 |
| 72 | 9.90 | 19.2 | 0.459 | 0.1554 | 1.7 |
| 73 | 10.04 | 19.1 | 0.629 | 0.1731 | 3.3 |
| 74 | 10.20 | 19.0 | 0.462 | 0.2029 | 1.6 |
| 75 | 10.33 | 18.9 | 0.567 | 0.1810 | 2.4 |
| 76 | 10.44 | 18.8 | 0.651 | 0.1819 | 3.0 |
| 77 | 10.57 | 18.7 | 0.634 | 0.1847 | 2.7 |
| 78 | 10.66 | 18.6 | 0.556 | 0.1889 | 2.2 |
| 79 | 10.83 | 18.5 | 0.397 | 0.1785 | 1.1 |
| 80 | 10.98 | 18.4 | 0.393 | 0.1817 | 1.0 |
| 81 | 11.11 | 18.2 | 0.638 | 0.1797 | 2.6 |
| 82 | 11.27 | 18.1 | 0.633 | 0.1959 | 2.7 |
| 83 | 11.38 | 18.0 | 0.369 | 0.1861 | 0.9 |
| 84 | 11.50 | 17.9 | 0.606 | 0.1917 | 2.2 |
| 85 | 11.64 | 17.8 | 0.630 | 0.1842 | 2.6 |
| 86 | 11.77 | 17.7 | 0.619 | 0.1907 | 2.8 |
| 87 | 11.90 | 17.6 | 0.880 | 0.2029 | 4.7 |
| 88 | 12.02 | 17.5 | 0.521 | 0.1964 | 1.7 |
| 89 | 12.16 | 17.4 | 0.807 | 0.2191 | 4.0 |
| 90 | 12.34 | 17.2 | 0.831 | 0.2206 | 3.5 |
| 91 | 12.48 | 17.1 | 0.681 | 0.2175 | 2.9 |
| 92 | 12.65 | 17.0 | 0.721 | 0.2169 | 3.0 |
| 93 | 12.81 | 16.8 | 0.539 | 0.2147 | 1.9 |
| 94 | 12.95 | 16.7 | 0.490 | 0.2086 | 1.3 |
| 95 | 13.13 | 16.5 | 0.499 | 0.1986 | 2.1 |
| 96 | 13.23 | 16.5 | 0.512 | 0.1996 | 2.5 |
| 97 | 13.38 | 16.3 | 0.564 | 0.2053 | 1.7 |
| 98 | 13.49 | 16.2 | 0.521 | 0.2130 | 1.6 |
| 99 | 13.71 | 16.0 | 0.572 | 0.2316 | 1.5 |
| 100 | 13.89 | 15.9 | 0.675 | 0.2402 | 2.1 |
| 101 | 14.07 | 15.7 | 0.563 | 0.2400 | 1.5 |
| 102 | 14.21 | 15.6 | 0.684 | 0.2503 | 1.9 |
| 103 | 14.43 | 15.4 | 0.545 | 0.2615 | 1.3 |
| 104 | 14.57 | 15.3 | 0.411 | 0.2658 | 0.8 |
| 105 | 14.76 | 15.1 | 0.398 | 0.2720 | 0.7 |
| 106 | 14.87 | 15.0 | 0.414 | 0.2590 | 0.7 |
| 107 | 15.02 | 14.9 | 0.493 | 0.2714 | 0.9 |
| 108 | 15.12 | 14.8 | 0.438 | 0.2811 | 0.8 |
| 109 | 15.22 | 14.7 | 0.616 | 0.2836 | 1.3 |
| 110 | 15.34 | 14.6 | 0.604 | 0.2878 | 1.2 |
| 111 | 16.02 | 14.0 | 1.016 | 0.3106 | 2.8 |
| 112 | 16.52 | 13.6 | 0.626 | 0.3091 | 1.3 |
| 113 | 16.75 | 13.4 | 0.426 | 0.3099 | 0.6 |
| 114 | 16.93 | 13.2 | 0.507 | 0.3140 | 0.8 |
| 115 | 17.19 | 13.0 | 0.549 | 0.3355 | 1.1 |
| 116 | 17.49 | 12.8 | 0.883 | 0.3246 | 3.6 |
| 117 | 17.75 | 12.5 | 0.869 | 0.3272 | 1.9 |
| 118 | 17.97 | 12.4 | 1.041 | 0.3272 | 2.9 |
| 119 | 18.23 | 12.1 | 1.044 | 0.3272 | 3.5 |
| 120 | 18.40 | 12.0 | 0.939 | 0.3315 | 2.5 |
| 121 | 18.60 | 11.8 | 0.494 | 0.3382 | 0.9 |
| 122 | 18.72 | 11.7 | 0.496 | 0.3499 | 0.6 |
| 123 | 18.90 | 11.6 | 0.618 | 0.3659 | 0.8 |
| 124 | 19.00 | 11.5 | 0.634 | 0.3738 | 0.8 |
| 125 | 19.17 | 11.4 | 0.470 | 0.3538 | 0.5 |
| 126 | 19.29 | 11.3 | 0.488 | 0.3446 | 0.5 |
| 127 | 19.50 | 11.1 | 0.621 | 0.3496 | 0.8 |
| 128 | 19.62 | 11.0 | 0.728 | 0.3556 | 1.5 |
| 129 | 20.01 | 10.7 | 1.434 | 0.3796 | 4.1 |
| 130 | 20.41 | 10.4 | 1.462 | 0.3844 | 4.1 |
| 131 | 20.69 | 10.2 | 1.627 | 0.3827 | 5.2 |
| 132 | 21.11 | 9.8 | 2.006 | 0.4384 | 8.2 |
| 133 | 21.43 | 9.6 | 2.754 | 0.4397 | 18.1 |
| 134 | 22.16 | 9.1 | 3.345 | 0.4376 | 19.6 |
| 135 | 22.76 | 8.6 | 2.299 | 0.4483 | 7.0 |
| 136 | 23.28 | 8.3 | 1.540 | 0.4950 | 2.8 |
| 137 | 23.77 | 8.0 | 0.663 | 0.4705 | 0.5 |
| 138 | 23.99 | 7.8 | 0.500 | 0.4686 | 0.3 |
| 139 | 24.15 | 7.7 | 0.580 | 0.4599 | 0.5 |
| 140 | 24.29 | 7.6 | 0.642 | 0.4409 | 0.5 |
| 141 | 24.44 | 7.5 | 0.974 | 0.4604 | 1.2 |
| 142 | 24.60 | 7.4 | 1.159 | 0.5070 | 1.2 |
| 143 | 25.03 | 7.2 | 0.880 | 0.4734 | 1.3 |
| 144 | 25.34 | 7.0 | 1.004 | 0.4481 | 1.2 |

The heat capacity comes to 2.56 MJ/(m³ K), and the last column to 3.33 W/(m K). The mean mode moves at 0.69 km/s and has a width of 0.16 THz, against a mean spacing between branches of 26.06/144 = 0.18 THz. Weighted by the particle conductivity, the median speed is 2.79 km/s, the median lifetime 12 ps and the median mean free path 36 nm.

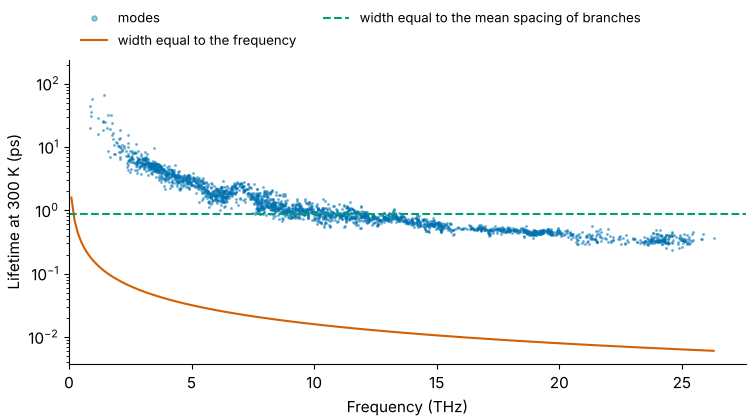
The lifetimes at 300 K of 2,500 modes of S4, picked at random from the mesh's distinct wave vectors. Modes below the dashed line overlap their neighbours, as do some above it where branches crowd. Below the solid line a mode would hardly oscillate, and none of those drawn lies there.

#### The conductivity

Conductivities are in W/(m K). x, y and z are the Cartesian axes in which the conventional cell's unit vectors are a = (−1.000, 0.000, −0.002), b = (0.000, 1.000, 0.000), c = (0.018, 0.000, −1.000).

| T (K) | xx | yy | zz | yz | xz | xy | Mean as particles | Mean between branches | Mean in total | Width ÷ frequency, capped at 100%, mean by heat capacity |
| --- | --- | --- | --- | --- | --- | --- | --- | --- | --- | --- |
| 50 | 29.818 | 67.508 | 107.524 | 0.000 | −0.424 | 0.000 | 68.270 | 0.013 | 68.283 | 0.1% |
| 100 | 6.969 | 16.080 | 24.765 | 0.000 | −0.091 | 0.000 | 15.810 | 0.128 | 15.938 | 0.3% |
| 150 | 3.759 | 8.526 | 12.899 | 0.000 | −0.064 | 0.000 | 8.107 | 0.288 | 8.395 | 0.6% |
| 200 | 2.787 | 5.940 | 8.861 | 0.000 | −0.065 | 0.000 | 5.425 | 0.437 | 5.863 | 0.9% |
| 300 | 2.191 | 3.968 | 5.779 | 0.000 | −0.078 | 0.000 | 3.326 | 0.653 | 3.979 | 1.5% |
| 400 | 1.989 | 3.155 | 4.499 | 0.000 | −0.086 | 0.000 | 2.433 | 0.781 | 3.214 | 2.0% |
| 500 | 1.873 | 2.704 | 3.785 | 0.000 | −0.089 | 0.000 | 1.929 | 0.858 | 2.787 | 2.6% |
| 600 | 1.790 | 2.413 | 3.322 | 0.000 | −0.089 | 0.000 | 1.601 | 0.907 | 2.508 | 3.1% |
| 750 | 1.697 | 2.127 | 2.865 | 0.000 | −0.086 | 0.000 | 1.278 | 0.952 | 2.230 | 4.0% |
| 900 | 1.628 | 1.938 | 2.562 | 0.000 | −0.083 | 0.000 | 1.064 | 0.979 | 2.043 | 4.8% |

At 300 K the principal values are 2.19, 3.97 and 5.78, and the terms between branches give 16% of the mean. From 300 to 600 K the mean goes as T to the power −0.67, where particles with a classical heat capacity would give −1. The value at 50 K hangs on few modes, and is the least sure.

With the heat capacity C, the mean conductivity gives the diffusivity κ/C, which sets how fast a change of temperature spreads, and the effusivity √(κC), which sets how much heat a surface takes up.

| T (K) | κ (W/(m K)) | C (MJ/(m³ K)) | Diffusivity (mm²/s) | Effusivity (W √s/(m² K)) |
| --- | --- | --- | --- | --- |
| 100 | 15.9 | 0.987 | 16.1 | 3970 |
| 300 | 3.98 | 2.56 | 1.56 | 3190 |
| 600 | 2.51 | 3.13 | 0.802 | 2800 |

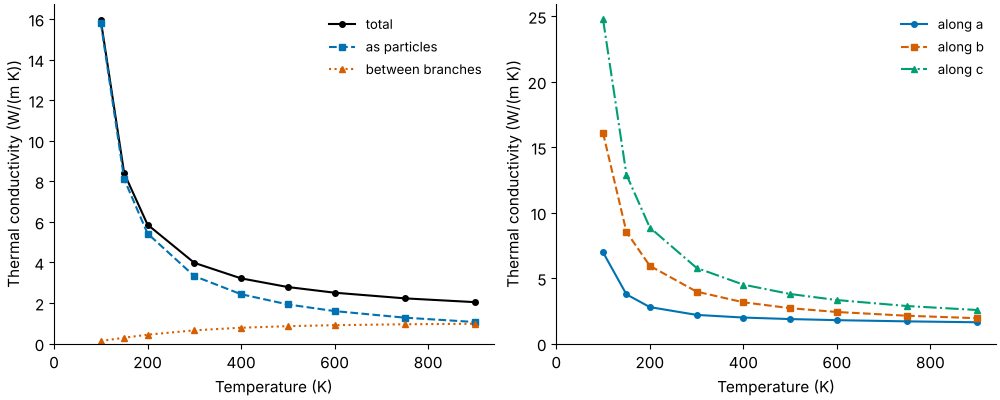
The lattice's thermal conductivity of S4, from the first run (on a mesh, with Lorentzian lines), as the mean over directions with its two parts (left), and in total along the conventional cell's axes (right).

#### Which phonons carry it

| Frequency (THz) | Particle conductivity at 300 K (mW/(m K)) |
| --- | --- |
| 0.00 to 1.32 | 575.1 |
| 1.32 to 2.63 | 1850.4 |
| 2.63 to 3.95 | 394.6 |
| 3.95 to 5.26 | 106.3 |
| 5.26 to 6.58 | 93.9 |
| 6.58 to 7.89 | 65.9 |
| 7.89 to 9.21 | 41.8 |
| 9.21 to 10.52 | 29.2 |
| 10.52 to 11.84 | 24.0 |
| 11.84 to 13.15 | 21.6 |
| 13.15 to 14.47 | 13.5 |
| 14.47 to 15.78 | 7.2 |
| 15.78 to 17.10 | 5.2 |
| 17.10 to 18.41 | 13.9 |
| 18.41 to 19.73 | 8.0 |
| 19.73 to 21.04 | 15.0 |
| 21.04 to 22.36 | 39.4 |
| 22.36 to 23.67 | 14.5 |
| 23.67 to 24.99 | 4.8 |
| 24.99 to 26.30 | 1.8 |

| Mean free path up to (nm) | Share of the particle conductivity |
| --- | --- |
| 0.48 | 1.1% |
| 0.96 | 4.5% |
| 1.9 | 9.6% |
| 3.9 | 16.2% |
| 7.7 | 21.4% |
| 15 | 29.4% |
| 31 | 47.6% |
| 62 | 60.7% |
| 124 | 85.6% |

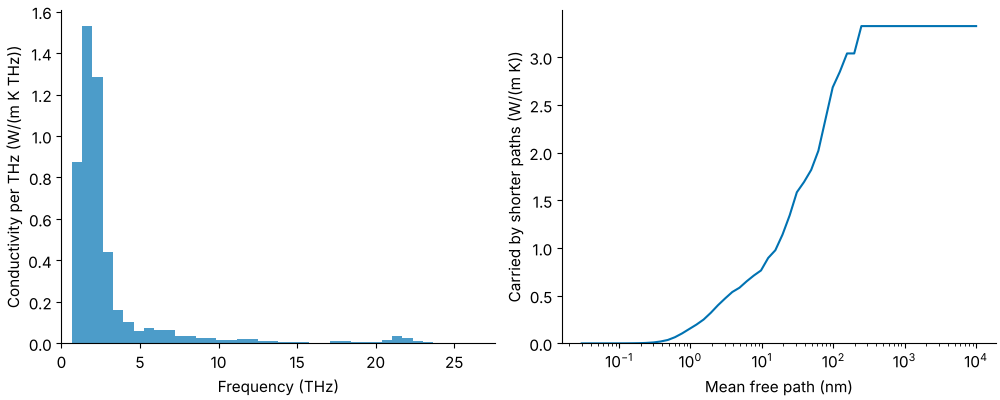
Which phonons of S4 carry the particle part of the conductivity at 300 K, by frequency (left) and accumulated over mean free path (right). Half of it comes from under 2.0 THz, and half from paths shorter than 36 nm.

Walls a distance L apart add a rate of about v/L to each mode. This is the mean conductivity with them, taking the terms between branches as unchanged, beside that of an isotopically pure crystal.

| T (K) | Large crystal | L = 10 nm | L = 30 nm | L = 100 nm | L = 1,000 nm | No isotopes |
| --- | --- | --- | --- | --- | --- | --- |
| 100 | 15.9 | 1.51 | 2.99 | 5.65 | 12.2 | 16.1 |
| 300 | 3.98 | 1.74 | 2.32 | 3.01 | 3.80 | 3.99 |
| 600 | 2.51 | 1.66 | 1.96 | 2.24 | 2.47 | 2.51 |

#### Convergence

At 300 K, as means over directions in W/(m K):

| Run | Wave vectors | Range of the constants (Å) | As particles | Between branches | Total |
| --- | --- | --- | --- | --- | --- |
| Main | 84 | 4.99 | 3.326 | 0.653 | 3.979 |
| Coarser mesh | 40 | 4.99 | 2.617 | 0.660 | 3.278 |
| Coarser mesh and shorter range | 40 | 4.09 | 2.494 | 0.663 | 3.156 |

The conductivity of S4 by mesh, at 300 K in W/(m K):

| Run | Wave vectors | Of those, on the line through Γ along the cell's longest repeat | Along that repeat | Along a | Along b | Along c | Mean | Largest share of the particle part in one mode and its images |
| --- | --- | --- | --- | --- | --- | --- | --- | --- |
| Main | 84 | 2 | 2.19 | 2.19 | 3.97 | 5.78 | 3.98 | 5% |
| Second run | 150 | 6 | 7.62 | 7.68 | 3.70 | 6.16 | 5.83 | 18% |

The runs' differences give an error bar on the mean at 300 K. Where the finer mesh gives more, what a mesh misses is taken to go as its spacing.

| Source | Arithmetic | Change (W/(m K)) |
| --- | --- | --- |
| Mesh, carried on to an endless one | (3.979 − 3.278)/(∛(84/40) − 1) | 2.498 |
| Range of the constants | 3.156 − 3.278 | −0.122 |

The root of the sum of their squares is 2.501 W/(m K).

A finite mesh misses the longest sound waves, and relaxation times treat collisions that keep the crystal momentum as if they resisted the flow. Both tend to make the value too low, and leaving out four-phonon scattering and defects makes it too high.

### The polymorph's values

At 300 K the mean is 4 ± 3 W/(m K). That bar is the mean's alone, and covers the mesh and the range of the third-order constants, but those constants weren't tested against DFT for S4. It doesn't cover the harmonic supercell's size, four-phonon scattering, the shift of frequencies with temperature or defects, which may matter more.

At 300 K S4 conducts 2.19, 3.97 and 5.78 W/(m K) along its conventional axes a, b and c. Half of its particle part comes from mean free paths under 36 nm, and grains of 30 nm would bring the mean down to 2.32 W/(m K).

A screw axis or glide plane pairs bands on the zone's faces. Where the mesh has points there, their heat can be counted as coherence, so that share may be too high and the particle part too low. The total is hardly affected, but the figures for grains and free paths rest on the particle part. The main mesh of S4 misses the sound waves that run straight along the cell's longest repeat. It gives 2.19 W/(m K) that way at 300 K, against 7.62 on 150 wave vectors, which include them, and the mean goes from 3.98 to 5.83. A mesh that is fine along that line and coarse across it can overstate those waves instead. The bar doesn't cover this, and the anisotropy and the course with temperature in that direction are no surer than these differences. In S4 a coarser mesh changes the value at 300 K by −18%, so it isn't converged to better than that. This is the lattice's part alone. If it is a metal, as in the DFT that relaxed it, the electrons carry heat too and scatter the phonons, and both are left out. The potential has no spins, so magnetic order, its heat capacity and its coupling to the lattice are left out. No separate long-range electric term is added to the phonons, so the splitting of longitudinal from transverse optical modes is missing at Γ and rough near it. The values are for a perfect crystal, and assume that the phase survives at each temperature.

## Powder patterns and thermal motion of polymorph S4

DFT here is VASP in r²SCAN+rVV10.

The phonons here are calculated in the learned interatomic potential that was used for the structure search.

A powder pattern is how a laboratory would recognise the phase. The lines' places follow from the cell by Bragg's law, λ = 2d sin θ, and their strengths from the structure factor F = Σ f·exp(−2π² g·U·g)·exp(2πi g·r), summed over the atoms. Here g is the reciprocal vector of length 1/d, r an atom's place, U its tensor of mean square displacements, and f its scattering strength. For X-rays f starts at the atomic number and falls with sin θ/λ, and for neutrons it's a fixed length, which doesn't grow with the atomic number. Both come from standard tables for neutral, natural atoms. The wavelength is set to λ = 1.5406 Å (copper Kα₁) throughout.

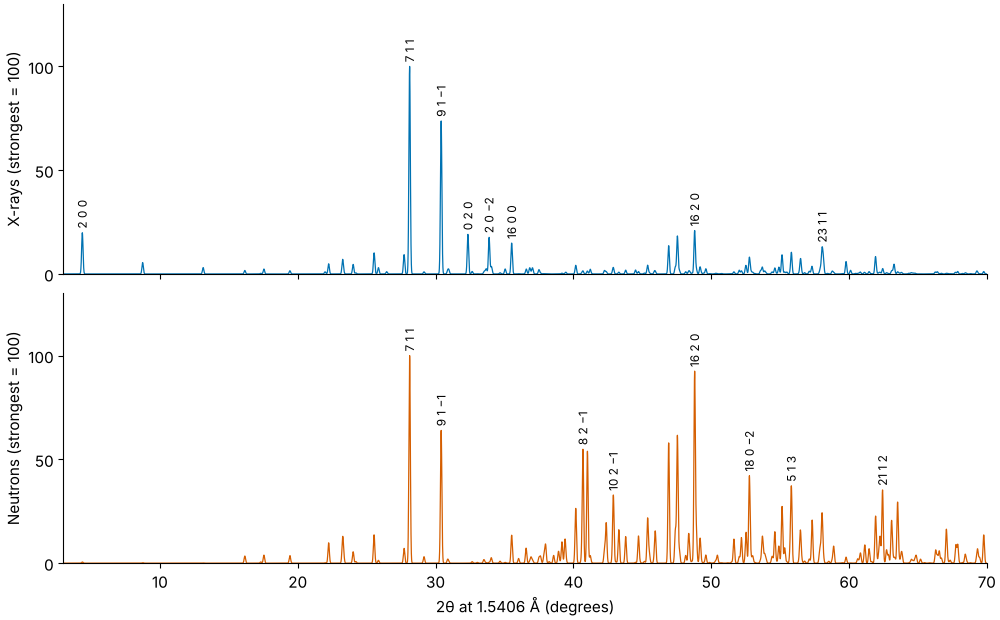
The calculated powder pattern of S4, for X-rays (top) and neutrons (bottom). Lines are given a full width of 0.12°, and some strong peaks are labelled, in the conventional cell of S4, by the reflection that adds the most at their top.

### Polymorph S4

DFT's static cell, in Cc, has a = 40.319, b = 5.511 and c = 5.302 Å, with α = 90.0°, β = 91.2° and γ = 90.0°. The thermal strain comes from the learned potential's phonons in twelve strained cells. To first order it is the elastic compliance times Σ E·γ/V, where E is a mode's energy with its zero-point part, γ its Grüneisen tensor and V the volume. At 300 K that gives 0.23%, 0.35% and 0.32% along a, b and c. The cell then has a = 40.411, b = 5.531 and c = 5.319 Å, with α = 90.0°, β = 91.2° and γ = 90.0°, which is 0.9% larger in volume. The fractional coordinates are left as DFT's.

#### Thermal motion

An atom of mass m has U = Σ E·e·e*/(m·ω²), averaged over the mesh's wave vectors and summed over the branches, where E is a mode's energy with its zero-point part and e the atom's part of its eigenvector. These come from the learned potential's harmonic phonons, on a mesh of 12×10×2. A finite mesh misses a little of the longest waves' motion. At 300 K the distinct sites have the following, in Å², with B = 8π²U for the mean.

| Element and Wyckoff letter | x | y | z | Least U | Middle | Greatest | Mean U | B |
| --- | --- | --- | --- | --- | --- | --- | --- | --- |
| O a | 0.3218 | 0.5576 | 0.0340 | 0.0040 | 0.0053 | 0.0073 | 0.0055 | 0.43 |
| O a | 0.2624 | 0.4420 | 0.0141 | 0.0040 | 0.0053 | 0.0072 | 0.0055 | 0.43 |
| O a | 0.1344 | 0.5588 | 0.3932 | 0.0039 | 0.0054 | 0.0066 | 0.0053 | 0.42 |
| O a | 0.1935 | 0.4410 | 0.4171 | 0.0040 | 0.0054 | 0.0074 | 0.0056 | 0.44 |
| O a | 0.2612 | 0.0816 | 0.3977 | 0.0041 | 0.0056 | 0.0098 | 0.0065 | 0.51 |
| O a | 0.3228 | 0.9190 | 0.6508 | 0.0041 | 0.0056 | 0.0096 | 0.0065 | 0.51 |
| O a | 0.1950 | 0.0811 | 0.0329 | 0.0041 | 0.0057 | 0.0099 | 0.0066 | 0.52 |
| O a | 0.1329 | 0.9179 | 0.7747 | 0.0043 | 0.0059 | 0.0096 | 0.0066 | 0.52 |
| O a | 0.0668 | 0.5886 | 0.7547 | 0.0043 | 0.0061 | 0.0099 | 0.0068 | 0.53 |
| O a | 0.0094 | 0.8825 | 0.9676 | 0.0038 | 0.0045 | 0.0092 | 0.0058 | 0.46 |
| O a | 0.3906 | 0.5617 | 0.6328 | 0.0037 | 0.0045 | 0.0067 | 0.0050 | 0.39 |
| O a | 0.4439 | 0.3644 | 0.7435 | 0.0035 | 0.0048 | 0.0086 | 0.0056 | 0.45 |
| O a | 0.0001 | 0.6062 | 0.5852 | 0.0033 | 0.0055 | 0.0082 | 0.0057 | 0.45 |
| O a | 0.0643 | 0.9392 | 0.3800 | 0.0039 | 0.0044 | 0.0069 | 0.0051 | 0.40 |
| O a | 0.4505 | 0.1304 | 0.2277 | 0.0035 | 0.0053 | 0.0081 | 0.0057 | 0.45 |
| O a | 0.3888 | 0.9135 | 0.0018 | 0.0042 | 0.0058 | 0.0088 | 0.0063 | 0.49 |
| Cr a | 0.4749 | 0.8575 | 0.4009 | 0.0030 | 0.0033 | 0.0037 | 0.0033 | 0.26 |
| Nb a | 0.1643 | 0.7016 | 0.6548 | 0.0029 | 0.0034 | 0.0036 | 0.0033 | 0.26 |
| Nb a | 0.2919 | 0.7001 | 0.7745 | 0.0029 | 0.0034 | 0.0035 | 0.0033 | 0.26 |
| Nb a | 0.4193 | 0.6839 | 0.9173 | 0.0030 | 0.0032 | 0.0038 | 0.0033 | 0.26 |
| Nb a | 0.0361 | 0.8200 | 0.6618 | 0.0029 | 0.0031 | 0.0042 | 0.0034 | 0.27 |
| Eu a | 0.2281 | 0.7584 | 0.2148 | 0.0036 | 0.0038 | 0.0039 | 0.0038 | 0.30 |
| Eu a | 0.1007 | 0.2525 | 0.5919 | 0.0033 | 0.0038 | 0.0048 | 0.0040 | 0.31 |
| Eu a | 0.3554 | 0.2404 | 0.8349 | 0.0037 | 0.0038 | 0.0040 | 0.0038 | 0.30 |

| T (K) | Mean U of O | Mean U of Cr | Mean U of Nb | Mean U of Eu |
| --- | --- | --- | --- | --- |
| 0 | 0.0030 | 0.0013 | 0.0010 | 0.0009 |
| 100 | 0.0034 | 0.0016 | 0.0014 | 0.0015 |
| 200 | 0.0045 | 0.0024 | 0.0023 | 0.0026 |
| 300 | 0.0059 | 0.0033 | 0.0033 | 0.0039 |
| 400 | 0.0074 | 0.0043 | 0.0043 | 0.0051 |
| 600 | 0.0106 | 0.0063 | 0.0064 | 0.0076 |
| 900 | 0.0155 | 0.0094 | 0.0096 | 0.0113 |

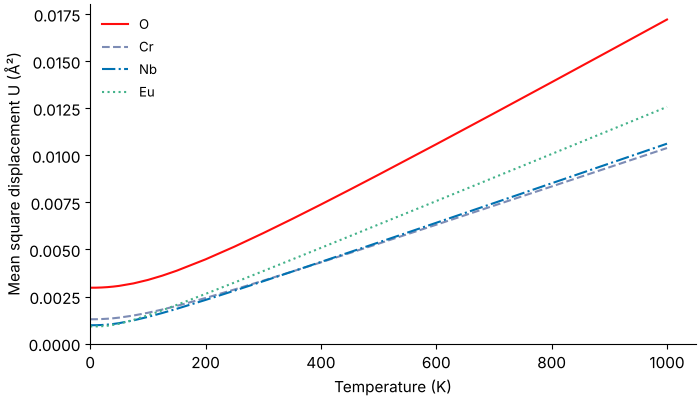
The harmonic mean square displacement along one direction in S4, averaged over directions and over each element's atoms. What remains at 0 K is zero-point motion.

#### The strongest X-ray line, worked through

For 7 1 1, d = 3.1709 Å, so 2θ = 28.12° and sin θ/λ = 0.1577 per Å. Each element's sum is over its atoms in the calculated cell of 48, and holds their phases and thermal factors.

| Element | f (electrons) | Sum, real part | Imaginary part |
| --- | --- | --- | --- |
| O | 6.34 | −0.560 | −0.412 |
| Cr | 19.74 | −1.532 | 0.239 |
| Nb | 34.47 | −5.877 | −4.061 |
| Eu | 54.69 | −5.516 | −2.191 |

Adding f times each sum gives |F| = 596.6 electrons. The line's strength is |F|² times the number of equivalent reflections, 4, times the Lorentz and polarisation factor (1 + cos²2θ)/(sin²θ·cos θ) = 31.1. Neutrons have the same form without the factor 1 + cos²2θ.

#### Lines

From 2θ = 3.1° to 70°, 170 distinct reflections reach 1% of the strongest for X-rays or for neutrons. These are the 150 strongest. Reflections that overlap are listed apart.

| h k l | d (Å) | 2θ (°) | Equivalents | X-ray F (electrons) | X-ray strength (strongest = 100) | Neutron F (fm) | Neutron strength (strongest = 100) |
| --- | --- | --- | --- | --- | --- | --- | --- |
| 2 0 0 | 20.2008 | 4.37 | 2 | 56.5 | 19.9 | 1.7 | 0.6 |
| 4 0 0 | 10.1004 | 8.75 | 2 | 59.6 | 5.5 | 2.2 | 0.2 |
| 6 0 0 | 6.7336 | 13.14 | 2 | 67.3 | 3.1 | 2.1 | 0.1 |
| 1 1 0 | 5.4795 | 16.16 | 4 | 43.4 | 1.7 | 10.9 | 3.4 |
| 8 0 0 | 5.0502 | 17.55 | 2 | 79.4 | 2.4 | 17.8 | 3.9 |
| 5 1 0 | 4.5639 | 19.43 | 4 | 50.4 | 1.5 | 13.5 | 3.6 |
| 7 1 0 | 3.9932 | 22.24 | 4 | 103.2 | 4.9 | 25.3 | 9.8 |
| 1 1 −1 | 3.8215 | 23.26 | 4 | 125.7 | 6.6 | 28.0 | 11.0 |
| 1 1 1 | 3.8105 | 23.33 | 4 | 47.9 | 1.0 | 16.9 | 4.0 |
| 3 1 −1 | 3.7016 | 24.02 | 4 | 108.3 | 4.6 | 20.4 | 5.5 |
| 9 1 0 | 3.4854 | 25.54 | 4 | 113.7 | 4.5 | 28.6 | 9.6 |
| 5 1 −1 | 3.4839 | 25.55 | 4 | 129.4 | 5.8 | 18.7 | 4.1 |
| 5 1 1 | 3.4429 | 25.86 | 4 | 95.2 | 3.0 | 10.9 | 1.4 |
| 7 1 −1 | 3.2158 | 27.72 | 4 | 179.1 | 9.3 | 26.6 | 7.1 |
| 7 1 1 | 3.1709 | 28.12 | 4 | 596.6 | 100.0 | 101.2 | 100.0 |
| 11 1 0 | 3.0596 | 29.16 | 4 | 62.4 | 1.0 | 18.5 | 3.1 |
| 9 1 −1 | 2.9372 | 30.41 | 4 | 557.2 | 73.8 | 87.2 | 64.0 |
| 9 1 1 | 2.8933 | 30.88 | 4 | 82.1 | 1.6 | 14.8 | 1.8 |
| 14 0 0 | 2.8858 | 30.96 | 2 | 126.4 | 1.8 | 12.0 | 0.6 |
| 0 2 0 | 2.7653 | 32.35 | 2 | 428.2 | 19.1 | 0.6 | 0.0 |
| 11 1 −1 | 2.6724 | 33.51 | 4 | 55.9 | 0.6 | 15.1 | 1.6 |
| 0 0 2 | 2.6587 | 33.68 | 2 | 159.1 | 2.4 | 8.5 | 0.3 |
| 2 0 −2 | 2.6432 | 33.89 | 2 | 432.9 | 17.6 | 11.6 | 0.5 |
| 11 1 1 | 2.6320 | 34.04 | 4 | 103.0 | 2.0 | 18.0 | 2.2 |
| 2 0 2 | 2.6288 | 34.08 | 2 | 141.1 | 1.8 | 12.7 | 0.6 |
| 16 0 0 | 2.5251 | 35.52 | 2 | 418.7 | 14.9 | 65.3 | 13.5 |
| 6 0 −2 | 2.4910 | 36.03 | 2 | 35.5 | 0.1 | 27.1 | 2.3 |
| 6 0 2 | 2.4552 | 36.57 | 2 | 117.7 | 1.1 | 48.0 | 6.9 |
| 2 2 −1 | 2.4383 | 36.83 | 4 | 135.4 | 2.9 | 11.7 | 0.8 |
| 13 1 −1 | 2.4323 | 36.93 | 4 | 53.1 | 0.4 | 21.2 | 2.6 |
| 8 2 0 | 2.4255 | 37.03 | 4 | 135.3 | 2.8 | 14.7 | 1.3 |
| 13 1 1 | 2.3962 | 37.50 | 4 | 115.2 | 2.0 | 19.8 | 2.2 |
| 4 2 −1 | 2.3894 | 37.61 | 4 | 51.9 | 0.4 | 19.7 | 2.2 |
| 8 0 −2 | 2.3734 | 37.88 | 2 | 37.2 | 0.1 | 38.2 | 4.1 |
| 3 1 −2 | 2.3670 | 37.98 | 4 | 25.8 | 0.1 | 39.6 | 8.8 |
| 8 0 2 | 2.3323 | 38.57 | 2 | 13.5 | 0.0 | 37.0 | 3.7 |
| 6 2 −1 | 2.3124 | 38.92 | 4 | 9.6 | 0.0 | 30.2 | 4.9 |
| 6 2 1 | 2.2979 | 39.17 | 4 | 51.7 | 0.4 | 44.1 | 10.3 |
| 5 1 2 | 2.2855 | 39.39 | 4 | 36.6 | 0.2 | 45.3 | 10.7 |
| 10 2 0 | 2.2820 | 39.46 | 4 | 75.1 | 0.8 | 18.8 | 1.8 |
| 10 0 −2 | 2.2429 | 40.17 | 2 | 253.5 | 4.2 | 100.6 | 25.5 |
| 15 1 −1 | 2.2198 | 40.61 | 4 | 54.2 | 0.4 | 23.6 | 2.8 |
| 8 2 −1 | 2.2153 | 40.70 | 4 | 105.5 | 1.4 | 104.8 | 54.2 |
| 10 0 2 | 2.1997 | 41.00 | 2 | 86.5 | 0.5 | 55.0 | 7.4 |
| 8 2 1 | 2.1983 | 41.02 | 4 | 82.0 | 0.8 | 85.9 | 35.9 |
| 7 1 2 | 2.1983 | 41.03 | 4 | 34.5 | 0.1 | 48.5 | 11.4 |
| 15 1 1 | 2.1881 | 41.22 | 4 | 135.7 | 2.2 | 27.4 | 3.6 |
| 12 2 0 | 2.1369 | 42.26 | 4 | 119.5 | 1.6 | 36.9 | 6.3 |
| 9 1 −2 | 2.1309 | 42.38 | 4 | 98.0 | 1.1 | 64.7 | 19.2 |
| 12 0 −2 | 2.1084 | 42.86 | 2 | 129.5 | 0.9 | 43.5 | 4.3 |
| 10 2 −1 | 2.1062 | 42.91 | 4 | 149.1 | 2.5 | 81.7 | 30.0 |
| 10 2 1 | 2.0880 | 43.30 | 4 | 88.9 | 0.9 | 60.4 | 16.1 |
| 12 0 2 | 2.0654 | 43.80 | 2 | 185.5 | 1.8 | 76.9 | 12.8 |
| 17 1 −1 | 2.0338 | 44.51 | 4 | 135.5 | 1.9 | 9.9 | 0.4 |
| 11 1 −2 | 2.0246 | 44.72 | 4 | 106.4 | 1.2 | 55.9 | 13.0 |
| 14 2 0 | 1.9966 | 45.39 | 4 | 206.1 | 4.2 | 72.4 | 21.3 |
| 12 2 −1 | 1.9921 | 45.50 | 4 | 69.9 | 0.5 | 34.1 | 4.7 |
| 14 0 −2 | 1.9763 | 45.88 | 2 | 149.9 | 1.1 | 36.7 | 2.7 |
| 12 2 1 | 1.9736 | 45.95 | 4 | 99.6 | 0.9 | 59.9 | 14.3 |
| 14 0 2 | 1.9351 | 46.92 | 2 | 546.6 | 13.6 | 173.5 | 57.9 |
| 0 2 2 | 1.9166 | 47.40 | 4 | 183.9 | 3.0 | 57.4 | 12.5 |
| 13 1 −2 | 1.9154 | 47.43 | 4 | 60.3 | 0.3 | 30.9 | 3.6 |
| 2 2 −2 | 1.9107 | 47.55 | 4 | 453.7 | 18.2 | 127.5 | 61.2 |
| 2 2 2 | 1.9053 | 47.69 | 4 | 136.5 | 1.6 | 39.9 | 6.0 |
| 4 2 −2 | 1.8883 | 48.15 | 4 | 111.6 | 1.1 | 31.8 | 3.7 |
| 13 1 2 | 1.8804 | 48.37 | 4 | 112.7 | 1.1 | 60.0 | 13.2 |
| 4 2 2 | 1.8777 | 48.44 | 4 | 103.7 | 0.9 | 27.8 | 2.8 |
| 16 2 0 | 1.8647 | 48.80 | 4 | 499.1 | 20.8 | 159.6 | 91.7 |
| 14 2 1 | 1.8602 | 48.92 | 4 | 160.0 | 2.1 | 63.3 | 14.4 |
| 16 0 −2 | 1.8506 | 49.20 | 2 | 262.1 | 2.8 | 78.0 | 10.8 |
| 6 2 2 | 1.8360 | 49.61 | 4 | 169.3 | 2.3 | 29.7 | 3.1 |
| 15 1 −2 | 1.8075 | 50.45 | 4 | 48.6 | 0.2 | 33.4 | 3.8 |
| 16 2 −1 | 1.7683 | 51.65 | 4 | 118.3 | 1.0 | 59.5 | 11.6 |
| 7 3 0 | 1.7561 | 52.03 | 4 | 158.7 | 1.8 | 31.1 | 3.1 |
| 16 2 1 | 1.7511 | 52.20 | 4 | 144.4 | 1.5 | 61.8 | 12.3 |
| 10 2 −2 | 1.7419 | 52.49 | 4 | 139.3 | 1.4 | 19.2 | 1.2 |
| 1 3 −1 | 1.7407 | 52.53 | 4 | 194.6 | 2.7 | 61.2 | 11.9 |
| 1 3 1 | 1.7397 | 52.56 | 4 | 81.9 | 0.5 | 27.5 | 2.4 |
| 18 0 −2 | 1.7333 | 52.77 | 2 | 478.1 | 8.0 | 162.8 | 41.9 |
| 21 1 −1 | 1.7301 | 52.88 | 4 | 114.7 | 0.9 | 25.1 | 2.0 |
| 3 3 1 | 1.7259 | 53.02 | 4 | 107.5 | 0.8 | 32.8 | 3.4 |
| 21 1 1 | 1.7090 | 53.58 | 4 | 150.9 | 1.5 | 21.1 | 1.4 |
| 9 3 0 | 1.7053 | 53.71 | 4 | 188.5 | 2.4 | 53.4 | 8.8 |
| 5 3 −1 | 1.7051 | 53.71 | 4 | 110.3 | 0.8 | 22.6 | 1.6 |
| 17 1 −2 | 1.7037 | 53.76 | 4 | 47.3 | 0.1 | 36.5 | 4.1 |
| 5 3 1 | 1.7003 | 53.88 | 4 | 142.5 | 1.4 | 36.5 | 4.1 |
| 18 0 2 | 1.6975 | 53.98 | 2 | 124.6 | 0.5 | 35.8 | 2.0 |
| 1 1 3 | 1.6850 | 54.41 | 4 | 105.3 | 0.7 | 27.5 | 2.3 |
| 24 0 0 | 1.6834 | 54.46 | 2 | 109.8 | 0.4 | 31.9 | 1.5 |
| 3 1 −3 | 1.6790 | 54.62 | 4 | 209.1 | 2.8 | 70.6 | 14.9 |
| 7 3 −1 | 1.6707 | 54.91 | 4 | 161.0 | 1.7 | 29.0 | 2.5 |
| 3 1 3 | 1.6707 | 54.91 | 4 | 156.4 | 1.6 | 39.9 | 4.7 |
| 7 3 1 | 1.6643 | 55.14 | 4 | 340.7 | 7.3 | 60.8 | 10.9 |
| 18 2 −1 | 1.6642 | 55.15 | 4 | 173.9 | 1.9 | 74.8 | 16.5 |
| 5 1 −3 | 1.6590 | 55.33 | 4 | 123.7 | 1.0 | 50.2 | 7.4 |
| 18 2 1 | 1.6480 | 55.73 | 4 | 61.4 | 0.2 | 30.3 | 2.7 |
| 11 3 0 | 1.6476 | 55.75 | 4 | 93.3 | 0.5 | 39.3 | 4.5 |
| 5 1 3 | 1.6456 | 55.82 | 4 | 407.2 | 10.2 | 110.0 | 35.0 |
| 7 1 −3 | 1.6289 | 56.44 | 4 | 144.7 | 1.3 | 49.2 | 6.9 |
| 9 3 −1 | 1.6277 | 56.49 | 4 | 331.4 | 6.6 | 61.5 | 10.7 |
| 7 1 3 | 1.6113 | 57.12 | 4 | 149.3 | 1.3 | 26.6 | 2.0 |
| 23 1 −1 | 1.6062 | 57.32 | 4 | 226.2 | 3.0 | 46.1 | 5.9 |
| 19 1 −2 | 1.6057 | 57.33 | 4 | 93.3 | 0.5 | 73.5 | 15.0 |
| 20 0 2 | 1.5923 | 57.86 | 2 | 150.6 | 0.6 | 53.5 | 3.9 |
| 9 1 −3 | 1.5905 | 57.93 | 4 | 206.1 | 2.4 | 45.1 | 5.5 |
| 23 1 1 | 1.5877 | 58.05 | 4 | 448.2 | 11.3 | 92.2 | 23.1 |
| 14 2 2 | 1.5854 | 58.14 | 4 | 350.0 | 6.9 | 26.5 | 1.9 |
| 20 2 −1 | 1.5670 | 58.89 | 4 | 110.6 | 0.7 | 55.0 | 8.0 |
| 11 1 −3 | 1.5456 | 59.79 | 4 | 337.1 | 6.0 | 33.4 | 2.9 |
| 16 2 −2 | 1.5380 | 60.11 | 4 | 184.2 | 1.8 | 5.6 | 0.1 |
| 22 0 −2 | 1.5262 | 60.62 | 2 | 89.1 | 0.2 | 39.3 | 2.0 |
| 11 1 3 | 1.5221 | 60.81 | 4 | 110.2 | 0.6 | 23.5 | 1.4 |
| 15 3 0 | 1.5213 | 60.84 | 4 | 81.6 | 0.3 | 38.2 | 3.7 |
| 1 3 −2 | 1.5146 | 61.14 | 4 | 22.0 | 0.0 | 29.7 | 2.2 |
| 21 1 −2 | 1.5144 | 61.15 | 4 | 63.2 | 0.2 | 50.0 | 6.3 |
| 3 3 −2 | 1.5075 | 61.46 | 4 | 151.2 | 1.1 | 52.8 | 7.0 |
| 25 1 −1 | 1.4973 | 61.92 | 4 | 399.2 | 7.8 | 86.6 | 18.5 |
| 22 0 2 | 1.4963 | 61.97 | 2 | 163.0 | 0.6 | 67.4 | 5.6 |
| 0 2 3 | 1.4922 | 62.16 | 4 | 61.2 | 0.2 | 35.2 | 3.0 |
| 2 2 −3 | 1.4901 | 62.25 | 4 | 125.6 | 0.8 | 70.8 | 12.3 |
| 21 1 2 | 1.4864 | 62.43 | 4 | 112.3 | 0.6 | 95.1 | 22.0 |
| 2 2 3 | 1.4862 | 62.43 | 4 | 104.2 | 0.5 | 54.8 | 7.3 |
| 5 3 2 | 1.4858 | 62.46 | 4 | 180.5 | 1.6 | 52.6 | 6.7 |
| 4 2 −3 | 1.4800 | 62.73 | 4 | 112.4 | 0.6 | 50.4 | 6.1 |
| 22 2 −1 | 1.4771 | 62.86 | 4 | 67.4 | 0.2 | 40.9 | 4.0 |
| 4 2 3 | 1.4724 | 63.09 | 4 | 160.6 | 1.2 | 90.1 | 19.5 |
| 13 1 3 | 1.4709 | 63.16 | 4 | 135.6 | 0.9 | 36.2 | 3.1 |
| 18 2 −2 | 1.4686 | 63.27 | 4 | 311.6 | 4.5 | 23.5 | 1.3 |
| 15 3 −1 | 1.4673 | 63.33 | 4 | 62.8 | 0.2 | 28.8 | 2.0 |
| 22 2 1 | 1.4633 | 63.52 | 4 | 143.7 | 1.0 | 108.9 | 28.2 |
| 6 2 −3 | 1.4624 | 63.57 | 4 | 43.0 | 0.1 | 26.3 | 1.6 |
| 7 3 2 | 1.4610 | 63.64 | 4 | 93.1 | 0.4 | 26.7 | 1.7 |
| 15 3 1 | 1.4580 | 63.78 | 4 | 112.7 | 0.6 | 38.7 | 3.5 |
| 17 3 0 | 1.4567 | 63.85 | 4 | 83.5 | 0.3 | 38.5 | 3.5 |
| 24 0 −2 | 1.4361 | 64.88 | 2 | 54.7 | 0.1 | 55.0 | 3.5 |
| 23 1 −2 | 1.4298 | 65.20 | 4 | 25.8 | 0.0 | 24.4 | 1.4 |
| 24 0 2 | 1.4089 | 66.29 | 2 | 103.1 | 0.2 | 71.0 | 5.6 |
| 11 3 −2 | 1.4065 | 66.41 | 4 | 157.1 | 1.0 | 39.9 | 3.5 |
| 23 1 2 | 1.4040 | 66.55 | 4 | 58.8 | 0.1 | 51.2 | 5.8 |
| 27 1 −1 | 1.4012 | 66.70 | 4 | 62.6 | 0.2 | 28.9 | 1.9 |
| 11 3 2 | 1.3946 | 67.06 | 4 | 72.2 | 0.2 | 28.2 | 1.7 |
| 24 2 −1 | 1.3944 | 67.07 | 4 | 36.0 | 0.1 | 80.6 | 14.3 |
| 17 1 −3 | 1.3894 | 67.34 | 4 | 53.4 | 0.1 | 25.6 | 1.4 |
| 24 2 1 | 1.3818 | 67.76 | 4 | 50.9 | 0.1 | 60.9 | 8.0 |
| 2 4 0 | 1.3794 | 67.89 | 4 | 148.6 | 0.9 | 62.5 | 8.5 |
| 4 4 0 | 1.3699 | 68.43 | 4 | 116.9 | 0.5 | 43.8 | 4.1 |
| 13 3 2 | 1.3554 | 69.27 | 4 | 142.4 | 0.8 | 30.5 | 2.0 |
| 26 0 −2 | 1.3541 | 69.34 | 2 | 99.1 | 0.2 | 64.3 | 4.3 |
| 25 1 −2 | 1.3518 | 69.47 | 4 | 28.1 | 0.0 | 33.1 | 2.3 |
| 30 0 0 | 1.3467 | 69.78 | 2 | 247.5 | 1.2 | 114.2 | 13.6 |

### Limits

Texture, absorption, anomalous scattering and diffuse scattering are left out. The neutron pattern is the nuclei's alone, with no magnetic lines. Neutrons are strongly absorbed by natural Eu, and that absorption is left out. No separate long-range electric term is added to the phonons, so the splitting of longitudinal from transverse optical modes is missing at Γ and rough near it.

DFT did not finish relaxing S4, so its peaks' angles, and their shifts in the learned potential's cell, are for a cell that isn't at DFT's minimum.

## Local structure and the atoms' vibrations of polymorph S4

The phonons here are calculated in the learned interatomic potential that was used for the structure search.

Total scattering and X-ray absorption fine structure see distances between atoms, blurred by vibration. Neighbours tend to move together, so the blur is less than their separate motions would give. For two atoms joined by the unit vector d, the mean square relative displacement is σ² = d·U₁·d + d·U₂·d − 2⟨(d·u₁)(d·u₂)⟩, where U is an atom's own mean square displacement and the last term is summed over all the phonons with their phases.

### Polymorph S4

The phonons are the learned potential's, from a supercell of 576 atoms and a mesh of 12×10×2 wave vectors. Distances are those of its static structure, with no thermal expansion.

#### Near contacts

Each row is a set of contacts that symmetry makes equal, in the first shell of its two elements. Two elements are listed if their shortest distance is within 1.25 times the larger of their nearest-neighbour distances. A shell ends at the widest gap in their distances that begins within 1.35 times the shortest. σ² is in Å². The last column is the share of the two atoms' separate motion at 300 K that their moving together removes.

| Pair | Length (Å) | In the primitive cell | σ² at 20 K | σ² at 100 K | σ² at 200 K | σ² at 300 K | σ² at 450 K | σ² at 600 K | Correlation |
| --- | --- | --- | --- | --- | --- | --- | --- | --- | --- |
| Cr–O | 1.964 | 2 | 0.0027 | 0.0027 | 0.0029 | 0.0034 | 0.0044 | 0.0054 | 49% |
| Cr–O | 1.971 | 2 | 0.0025 | 0.0025 | 0.0028 | 0.0033 | 0.0042 | 0.0053 | 50% |
| Cr–O | 1.980 | 2 | 0.0028 | 0.0029 | 0.0032 | 0.0037 | 0.0048 | 0.0060 | 47% |
| Cr–O | 1.999 | 2 | 0.0033 | 0.0033 | 0.0037 | 0.0044 | 0.0057 | 0.0072 | 51% |
| Cr–O | 2.008 | 2 | 0.0031 | 0.0032 | 0.0035 | 0.0042 | 0.0055 | 0.0069 | 49% |
| Cr–O | 2.012 | 2 | 0.0029 | 0.0030 | 0.0034 | 0.0040 | 0.0052 | 0.0065 | 50% |
| Nb–O | 1.838 | 2 | 0.0018 | 0.0018 | 0.0018 | 0.0020 | 0.0023 | 0.0028 | 75% |
| Nb–O | 1.849 | 2 | 0.0018 | 0.0018 | 0.0019 | 0.0020 | 0.0024 | 0.0028 | 73% |
| Nb–O | 1.849 | 2 | 0.0018 | 0.0018 | 0.0019 | 0.0020 | 0.0024 | 0.0029 | 74% |
| Nb–O | 1.850 | 2 | 0.0018 | 0.0019 | 0.0019 | 0.0021 | 0.0025 | 0.0030 | 74% |
| Nb–O | 1.852 | 2 | 0.0018 | 0.0018 | 0.0019 | 0.0020 | 0.0024 | 0.0029 | 73% |
| Nb–O | 1.852 | 2 | 0.0018 | 0.0018 | 0.0019 | 0.0020 | 0.0024 | 0.0029 | 73% |
| Nb–O | 1.881 | 2 | 0.0018 | 0.0018 | 0.0019 | 0.0021 | 0.0025 | 0.0029 | 67% |
| Nb–O | 1.897 | 2 | 0.0019 | 0.0019 | 0.0020 | 0.0022 | 0.0027 | 0.0033 | 66% |
| Nb–O | 1.970 | 2 | 0.0022 | 0.0023 | 0.0025 | 0.0029 | 0.0036 | 0.0045 | 61% |
| Nb–O | 1.972 | 2 | 0.0022 | 0.0023 | 0.0025 | 0.0029 | 0.0037 | 0.0045 | 60% |
| Nb–O | 1.972 | 2 | 0.0023 | 0.0024 | 0.0026 | 0.0031 | 0.0039 | 0.0048 | 63% |
| Nb–O | 1.974 | 2 | 0.0022 | 0.0023 | 0.0025 | 0.0029 | 0.0037 | 0.0046 | 60% |
| Nb–O | 1.974 | 2 | 0.0024 | 0.0024 | 0.0027 | 0.0031 | 0.0040 | 0.0050 | 59% |
| Nb–O | 1.981 | 2 | 0.0022 | 0.0023 | 0.0025 | 0.0029 | 0.0037 | 0.0046 | 59% |
| Nb–O | 2.011 | 2 | 0.0025 | 0.0026 | 0.0030 | 0.0035 | 0.0046 | 0.0058 | 51% |
| Nb–O | 2.014 | 2 | 0.0024 | 0.0025 | 0.0028 | 0.0033 | 0.0042 | 0.0053 | 56% |
| Nb–O | 2.107 | 2 | 0.0029 | 0.0030 | 0.0035 | 0.0042 | 0.0056 | 0.0071 | 42% |
| Nb–O | 2.144 | 2 | 0.0031 | 0.0032 | 0.0039 | 0.0048 | 0.0065 | 0.0082 | 37% |
| Nb–O | 2.165 | 2 | 0.0029 | 0.0032 | 0.0040 | 0.0050 | 0.0068 | 0.0088 | 33% |
| Nb–O | 2.182 | 2 | 0.0032 | 0.0034 | 0.0042 | 0.0053 | 0.0072 | 0.0092 | 34% |
| Nb–O | 2.235 | 2 | 0.0035 | 0.0038 | 0.0048 | 0.0062 | 0.0086 | 0.0111 | 29% |
| Nb–O | 2.238 | 2 | 0.0036 | 0.0038 | 0.0049 | 0.0063 | 0.0087 | 0.0112 | 28% |
| Nb–O | 2.246 | 2 | 0.0036 | 0.0039 | 0.0050 | 0.0065 | 0.0090 | 0.0116 | 28% |
| Nb–O | 2.251 | 2 | 0.0036 | 0.0039 | 0.0050 | 0.0064 | 0.0089 | 0.0114 | 28% |
| Eu–O | 2.315 | 2 | 0.0028 | 0.0030 | 0.0037 | 0.0046 | 0.0062 | 0.0079 | 42% |
| Eu–O | 2.327 | 2 | 0.0031 | 0.0033 | 0.0039 | 0.0050 | 0.0067 | 0.0086 | 47% |
| Eu–O | 2.329 | 2 | 0.0031 | 0.0033 | 0.0039 | 0.0050 | 0.0067 | 0.0087 | 47% |
| Eu–O | 2.332 | 2 | 0.0031 | 0.0033 | 0.0040 | 0.0050 | 0.0068 | 0.0087 | 47% |
| Eu–O | 2.336 | 2 | 0.0029 | 0.0031 | 0.0039 | 0.0049 | 0.0067 | 0.0085 | 41% |
| Eu–O | 2.336 | 2 | 0.0028 | 0.0030 | 0.0036 | 0.0045 | 0.0061 | 0.0078 | 42% |
| Eu–O | 2.339 | 2 | 0.0029 | 0.0031 | 0.0039 | 0.0049 | 0.0067 | 0.0086 | 41% |
| Eu–O | 2.340 | 2 | 0.0028 | 0.0030 | 0.0037 | 0.0047 | 0.0064 | 0.0082 | 40% |
| Eu–O | 2.343 | 2 | 0.0030 | 0.0032 | 0.0040 | 0.0050 | 0.0069 | 0.0088 | 40% |
| Eu–O | 2.347 | 2 | 0.0032 | 0.0034 | 0.0042 | 0.0054 | 0.0073 | 0.0094 | 46% |
| Eu–O | 2.353 | 2 | 0.0034 | 0.0036 | 0.0044 | 0.0056 | 0.0077 | 0.0099 | 45% |
| Eu–O | 2.357 | 2 | 0.0033 | 0.0035 | 0.0043 | 0.0055 | 0.0075 | 0.0097 | 44% |
| Eu–O | 2.394 | 2 | 0.0029 | 0.0032 | 0.0041 | 0.0054 | 0.0074 | 0.0095 | 35% |
| Eu–O | 2.410 | 2 | 0.0031 | 0.0035 | 0.0045 | 0.0059 | 0.0081 | 0.0105 | 31% |
| Eu–O | 2.411 | 2 | 0.0031 | 0.0035 | 0.0045 | 0.0059 | 0.0082 | 0.0105 | 32% |
| Eu–O | 2.412 | 2 | 0.0031 | 0.0035 | 0.0045 | 0.0059 | 0.0081 | 0.0105 | 32% |
| Eu–O | 2.436 | 2 | 0.0031 | 0.0036 | 0.0049 | 0.0064 | 0.0090 | 0.0116 | 32% |
| Eu–O | 2.444 | 2 | 0.0039 | 0.0042 | 0.0055 | 0.0072 | 0.0100 | 0.0130 | 27% |
| Eu–O | 2.460 | 2 | 0.0034 | 0.0039 | 0.0054 | 0.0072 | 0.0101 | 0.0132 | 26% |
| Eu–O | 2.482 | 2 | 0.0041 | 0.0045 | 0.0060 | 0.0080 | 0.0112 | 0.0146 | 23% |
| Eu–O | 2.485 | 2 | 0.0041 | 0.0045 | 0.0060 | 0.0080 | 0.0113 | 0.0147 | 22% |
| Eu–O | 2.494 | 2 | 0.0042 | 0.0047 | 0.0064 | 0.0085 | 0.0120 | 0.0157 | 22% |
| Eu–O | 2.504 | 2 | 0.0043 | 0.0048 | 0.0066 | 0.0089 | 0.0127 | 0.0165 | 20% |
| Eu–O | 2.507 | 2 | 0.0043 | 0.0048 | 0.0066 | 0.0089 | 0.0126 | 0.0165 | 20% |

Where a shell is narrow, a measurement sees its thermal σ² and the static variance of its lengths added together. By kind, and split at any gap of over 0.2 Å, these are:

| Pair | Contacts in the primitive cell | Mean length (Å) | Static variance (Å²) | Thermal σ² at 20 K (Å²) | At 300 K | Range of lengths (Å) | Range of σ² at 300 K |
| --- | --- | --- | --- | --- | --- | --- | --- |
| Cr–O | 12 | 1.989 | 0.0003 | 0.0029 | 0.0038 | 1.964 to 2.012 | 0.0033 to 0.0044 |
| Nb–O | 48 | 2.013 | 0.0205 | 0.0025 | 0.0036 | 1.838 to 2.251 | 0.0020 to 0.0065 |
| Eu–O | 48 | 2.396 | 0.0042 | 0.0033 | 0.0061 | 2.315 to 2.507 | 0.0045 to 0.0089 |

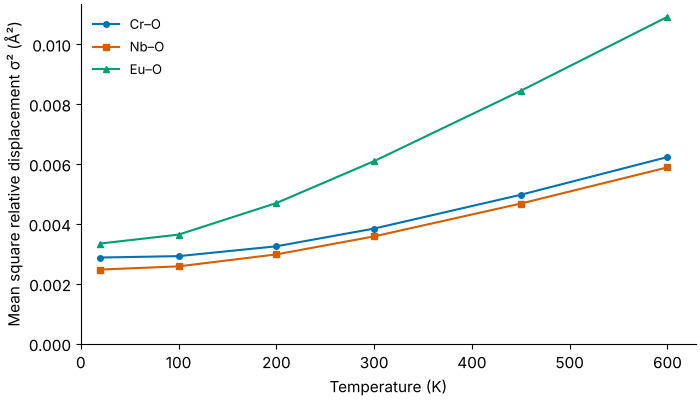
The mean σ² of each kind of near contact in S4. A stiff bond has a small value that rises slowly.

#### Pair distribution

Every pair within 13.5 Å adds a Gaussian of variance σ² at its distance. With ρᵢⱼ(r) the pairs of two elements per Å and per atom, each counted from both of its atoms, ρ the atoms per Å³ and w an element's weight, G(r) = Σ wᵢ·wⱼ·ρᵢⱼ(r)/(⟨w⟩²·r) − 4πr·ρ. Here ρ = 1/12.194. For X-rays w is taken as the atomic number, and for neutrons it is the natural element's scattering length in pymatgen's table. At 300 K, in 1/Å²:

| r (Å) | X-rays | neutrons |
| --- | --- | --- |
| 1.20 | −1.24 | −1.24 |
| 1.30 | −1.34 | −1.34 |
| 1.40 | −1.44 | −1.44 |
| 1.50 | −1.55 | −1.55 |
| 1.60 | −1.65 | −1.65 |
| 1.70 | −1.74 | −1.74 |
| 1.80 | −0.72 | −0.16 |
| 1.90 | 0.39 | 1.49 |
| 2.00 | 0.35 | 1.40 |
| 2.10 | −1.15 | −0.69 |
| 2.20 | −0.82 | −0.36 |
| 2.30 | 1.09 | 1.34 |
| 2.40 | 1.30 | 1.73 |
| 2.50 | −0.60 | 0.17 |
| 2.60 | −1.93 | −0.84 |
| 2.70 | −2.22 | 0.39 |
| 2.80 | −2.20 | 1.33 |
| 2.90 | −2.02 | 1.02 |
| 3.00 | −2.20 | −0.11 |
| 3.10 | −2.44 | −1.06 |
| 3.20 | −2.46 | −1.29 |
| 3.30 | −0.97 | −1.07 |
| 3.40 | 1.55 | −0.82 |
| 3.50 | 4.90 | −0.35 |
| 3.60 | 3.04 | −0.84 |
| 3.70 | 1.45 | −1.21 |
| 3.80 | 3.44 | −0.62 |
| 3.90 | 6.75 | 0.87 |
| 4.00 | 5.84 | 2.18 |
| 4.10 | 2.34 | 2.61 |
| 4.20 | −0.23 | 0.77 |
| 4.30 | −1.45 | −0.72 |
| 4.40 | −1.19 | −0.05 |
| 4.50 | −1.36 | 0.52 |
| 4.60 | −1.79 | 0.56 |
| 4.70 | −1.85 | 0.20 |
| 4.80 | −1.61 | −0.15 |
| 4.90 | −1.91 | −0.12 |
| 5.00 | −2.65 | −0.90 |
| 5.10 | −1.37 | −0.77 |
| 5.20 | 1.06 | 0.49 |
| 5.30 | 1.63 | 1.18 |
| 5.40 | −0.83 | 0.40 |
| 5.50 | −0.41 | 0.21 |
| 5.60 | −2.18 | −1.19 |
| 5.70 | −3.28 | −2.14 |
| 5.80 | −2.48 | −1.35 |
| 5.90 | −1.39 | −0.10 |
| 6.00 | −0.38 | 0.27 |
| 6.10 | 0.41 | −0.50 |
| 6.20 | 1.83 | −0.77 |
| 6.30 | 1.63 | −0.56 |
| 6.40 | 2.73 | 0.74 |
| 6.50 | 2.57 | 1.52 |
| 6.60 | 2.18 | 1.09 |
| 6.70 | 1.84 | 0.70 |
| 6.80 | 1.41 | 0.54 |
| 6.90 | 1.44 | 0.34 |
| 7.00 | 1.21 | 0.07 |
| 7.10 | −1.00 | −0.57 |
| 7.20 | −2.64 | −0.97 |
| 7.30 | −2.34 | −0.72 |
| 7.40 | −1.96 | −0.42 |
| 7.50 | 0.32 | 0.79 |
| 7.60 | 3.52 | 2.23 |
| 7.70 | 2.20 | 1.77 |
| 7.80 | −1.19 | 0.02 |
| 7.90 | −1.78 | −0.75 |
| 8.00 | −0.64 | −0.32 |

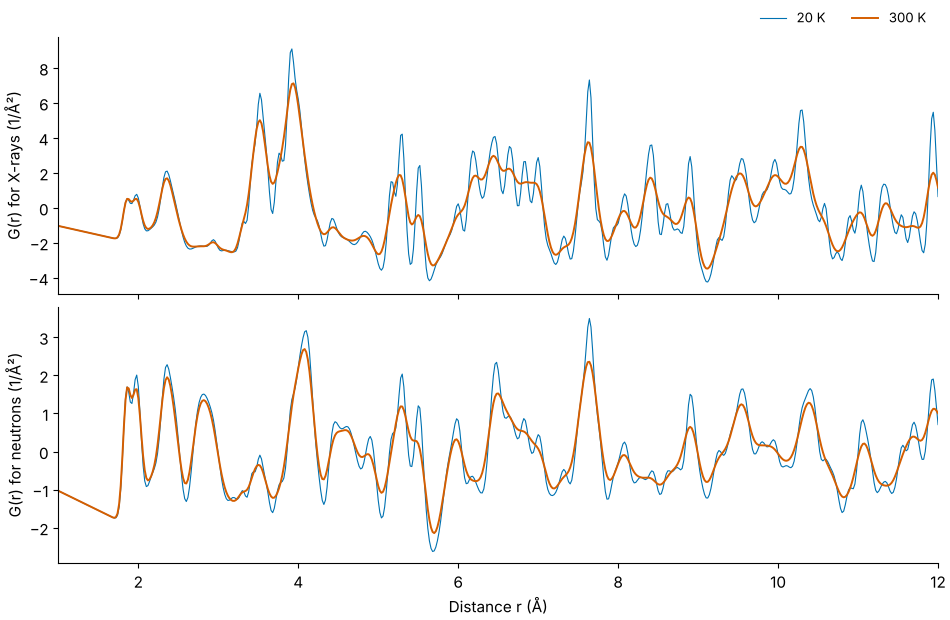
The reduced pair distribution function of S4 at 20 and 300 K, weighted for X-rays and for neutrons. The peaks' widths come from harmonic vibration alone, with no instrument's blur.

#### Kinetic energies and isotopes

An atom's kinetic energy K is half of its share of every mode's energy, and its mean force constant is its mass times its mean square angular frequency. K exceeds the classical 3kT/2 by an amount that, when hot, goes as the force constant over the mass, so among one element's sites the stiffest draws the heavy isotopes most. Modes too soft to count elsewhere are given their classical energy here. For a nominal isotope one unit heavier than the element's mean mass m, whether or not it has one, ln β = (K/kT − 3/2)/(m + 1), to first order in the mass. For the first site below at 300 K that is (53.807/25.852 − 1.5)/(16.00 + 1) = 34.20×10⁻³. Between two phases at equilibrium the difference of their 1000 ln β is the vibrational part of the fractionation, per thousand. In the heaviest elements the nucleus's size matters more.

| Element | Atoms | Nearest neighbour (Å) | K at 20 K (meV) | K at 300 K | K at 600 K | Force constant (N/m) | 1000 ln β at 300 K | At 600 K |
| --- | --- | --- | --- | --- | --- | --- | --- | --- |
| O | 2 | 1.972 | 41.376 | 53.807 | 85.701 | 213 | 34.20 | 9.27 |
| O | 2 | 1.974 | 41.432 | 53.815 | 85.702 | 213 | 34.22 | 9.27 |
| O | 2 | 1.981 | 41.864 | 54.009 | 85.803 | 216 | 34.66 | 9.38 |
| O | 2 | 1.970 | 41.225 | 53.726 | 85.656 | 212 | 34.01 | 9.22 |
| O | 2 | 1.852 | 40.925 | 54.215 | 86.057 | 224 | 35.13 | 9.67 |
| O | 2 | 1.852 | 40.992 | 54.247 | 86.075 | 225 | 35.20 | 9.69 |
| O | 2 | 1.849 | 41.027 | 54.316 | 86.123 | 226 | 35.36 | 9.75 |
| O | 2 | 1.849 | 40.532 | 53.990 | 85.934 | 221 | 34.62 | 9.53 |
| O | 2 | 1.850 | 40.418 | 53.917 | 85.890 | 220 | 34.45 | 9.48 |
| O | 2 | 1.972 | 42.404 | 54.732 | 86.248 | 228 | 36.30 | 9.89 |
| O | 2 | 2.011 | 42.431 | 54.234 | 85.912 | 218 | 35.17 | 9.51 |
| O | 2 | 1.964 | 41.698 | 54.197 | 85.946 | 220 | 35.09 | 9.55 |
| O | 2 | 1.881 | 44.336 | 56.457 | 87.396 | 261 | 40.23 | 11.20 |
| O | 2 | 2.014 | 43.026 | 54.695 | 86.183 | 226 | 36.22 | 9.82 |
| O | 2 | 1.897 | 42.494 | 54.969 | 86.461 | 235 | 36.84 | 10.13 |
| O | 2 | 1.838 | 41.278 | 54.487 | 86.241 | 229 | 35.75 | 9.88 |
| Cr | 2 | 1.964 | 28.669 | 46.436 | 81.563 | 336 | 5.59 | 1.46 |
| Nb | 2 | 1.849 | 24.914 | 45.705 | 81.282 | 565 | 2.85 | 0.77 |
| Nb | 2 | 1.852 | 24.927 | 45.683 | 81.266 | 562 | 2.84 | 0.76 |
| Nb | 2 | 1.838 | 23.922 | 45.096 | 80.932 | 510 | 2.60 | 0.70 |
| Nb | 2 | 1.850 | 24.580 | 45.471 | 81.140 | 542 | 2.76 | 0.74 |
| Eu | 2 | 2.329 | 13.403 | 40.610 | 78.491 | 227 | 0.46 | 0.12 |
| Eu | 2 | 2.315 | 13.306 | 40.597 | 78.484 | 225 | 0.46 | 0.12 |
| Eu | 2 | 2.327 | 13.354 | 40.602 | 78.487 | 226 | 0.46 | 0.12 |

### Limits

The motion is harmonic, so the peaks are symmetric. These values have no error bar of their own. The potential has no spins, so magnetic order, its heat capacity and its coupling to the lattice are left out. No separate long-range electric term is added to the phonons, so the splitting of longitudinal from transverse optical modes is missing at Γ and rough near it. Neutrons are strongly absorbed by natural Eu, and that absorption is left out.

